# Simulated properties of Hg2Ge3Ru3Pb4F44, polymorph S150

The nominal charges in Hg2Ge3Ru3Pb4F44 are Hg +2, Ge +4, Ru +4, Pb +4 and F -1. A structure search gave the polymorphs and their orderings their names. “The learned potential” is the interatomic potential of that search. Our DFT code, like VASP, is a plane-wave DFT code. r²SCAN+EpsX is a hybrid whose share of exact exchange is set by the crystal's calculated ε∞. These logs supplement a report on the compound, whose other calculations supply the inputs that aren't derived here.

S150, an ordered state, as relaxed in r²SCAN+rVV10 with no U, in fractional coordinates:
P1; a 7.721, b 8.273, c 12.707, α 86.1, β 79.0, γ 76.9
Hg 0.531 0.146 0.065
Hg 0.263 0.822 0.449
Ge 0.399 0.418 0.271
Ge 0.801 0.768 0.394
Ge 0.305 0.313 0.825
Ru 0.315 0.786 0.979
Ru 0.740 0.546 0.056
Ru 0.901 0.964 0.732
Pb 0.024 0.022 0.179
Pb 0.798 0.270 0.467
Pb 0.567 0.666 0.685
Pb 0.253 0.327 0.533
F 0.521 0.593 0.989
F 0.888 0.813 0.251
F 0.998 0.889 0.592
F 0.482 0.199 0.245
F 0.264 0.570 0.543
F 0.160 0.979 0.310
F 0.243 0.797 0.132
F 0.797 0.560 0.369
F 0.224 0.150 0.112
F 0.942 0.491 0.115
F 0.357 0.630 0.300
F 0.568 0.832 0.379
F 0.661 0.748 0.122
F 0.769 0.336 0.002
F 0.198 0.379 0.361
F 0.799 0.041 0.105
F 0.311 0.445 0.153
F 0.030 0.704 0.412
F 0.504 0.372 0.391
F 0.623 0.446 0.191
F 0.875 0.223 0.266
F 0.798 0.979 0.418
F 0.977 0.407 0.558
F 0.372 0.499 0.778
F 0.175 0.638 0.975
F 0.028 0.769 0.783
F 0.849 0.637 0.936
F 0.731 0.525 0.773
F 0.591 0.469 0.585
F 0.477 0.927 0.978
F 0.739 0.736 0.540
F 0.492 0.184 0.558
F 0.791 0.037 0.868
F 0.105 0.327 0.912
F 0.187 0.344 0.710
F 0.190 0.109 0.495
F 0.697 0.862 0.731
F 0.379 0.820 0.613
F 0.778 0.157 0.668
F 0.436 0.308 0.929
F 0.116 0.967 0.982
F 0.090 0.062 0.733
F 0.379 0.795 0.823
F 0.424 0.123 0.782
Hg has 5 or 8 F at 2.20–2.45 Å; Ge has 5 or 6 F at 1.70–1.89 Å; Ru has 6 F at 1.80–2.00 Å; Pb has 6 or 8 F at 1.97–2.65 Å (uncounted ones from 2.37).
By those neighbours, no two Hg share an anion; no two Ge share an anion; the Ru polyhedra share corners with one another and form isolated groups; the Pb polyhedra share corners with one another and form chains. All the bonds between cations and anions together form a three-dimensional network.

A calculation below may use another cell or other axes, or relax the structure again.

## Magnetism of Hg2Ge3Ru3Pb4F44, polymorph S150

These runs look for the magnetic ground state. They fix a Hubbard U, try several fillings of the open shells, and go on to compare spin orders where there are any to compare.

Starting structure, polymorph S150, as r²SCAN+rVV10 relaxed it
atoms  volume (Å³ an atom)
56     13.851

Our DFT code, linear response in r²SCAN+U, polymorph S150, in a first state, with U in = Ru 4.0 eV, cell repeated 1×1×1
Crystal: 56 atoms, lattice volume = 775.658 Å³
Ru (atom 47 and its equivalents): n₀ = 5.5677, χ₀ = -0.2974 eV⁻¹, χ = -0.1447 eV⁻¹, U = 3.545 eV
Ru (atom 48 and its equivalents): n₀ = 5.5210, χ₀ = -0.3602 eV⁻¹, χ = -0.1591 eV⁻¹, U = 3.508 eV
Ru (atom 49 and its equivalents): n₀ = 5.4862, χ₀ = -0.3452 eV⁻¹, χ = -0.1590 eV⁻¹, U = 3.391 eV

Our DFT code, linear response in r²SCAN+U, polymorph S150, in the lowest state of the search below, with U in = Ru 3.48 eV, cell repeated 1×1×1
Crystal: 56 atoms, lattice volume = 775.658 Å³
Ru (atom 47 and its equivalents): n₀ = 5.7808, χ₀ = -0.2836 eV⁻¹, χ = -0.1421 eV⁻¹, U = 3.510 eV
Ru (atom 48 and its equivalents): n₀ = 5.5332, χ₀ = -0.3621 eV⁻¹, χ = -0.1608 eV⁻¹, U = 3.456 eV
Ru (atom 49 and its equivalents): n₀ = 5.4990, χ₀ = -0.3486 eV⁻¹, χ = -0.1601 eV⁻¹, U = 3.380 eV

U by element, polymorph S150. The U used comes from the state before the last search, as the mean over that element's sites, and the last column is how far it moves when recalculated in that search's lowest state
element  U used (eV)  from             change (eV)
Ru       3.48         linear response  -0.03

Occupation-matrix control in r²SCAN+U, polymorph S150, Ru with 4 electrons on one of the cell's three Ru ions, over which the whole cell's energy is shared, while the others start as they last ended: 9 of 9 starts converged (the shell has 5 high-spin fillings), and the lowest 9 are listed
start                     above lowest (eV an ion)  gap (eV)  moments (μB)
↑ z2 xz yz xy, ↓ none     0.0000                    1.91      F |m| 0.00 to 0.17 Ru |m| 1.12 to 1.62
↑ xz yz, ↓ xz yz          0.0000                    1.91      F |m| 0.00 to 0.17 Ru |m| 1.12 to 1.62
↑ xz yz xy, ↓ xz          0.6899                    0.66      F |m| 0.00 to 0.17 Ru |m| 1.12 to 1.62
↑ xz yz xy, ↓ yz          0.6956                    0.60      F |m| 0.00 to 0.16 Ru |m| 1.13 to 1.62
↑ xz yz x2-y2 xy, ↓ none  1.3462                    0.12      F |m| 0.00 to 0.17 Ru |m| 1.59 to 2.15
↑ z2 xz x2-y2 xy, ↓ none  1.3462                    0.12      F |m| 0.00 to 0.17 Ru |m| 1.59 to 2.15
↑ z2 yz x2-y2 xy, ↓ none  1.3462                    0.12      F |m| 0.00 to 0.17 Ru |m| 1.59 to 2.15
↑ z2 xz yz x2-y2, ↓ none  1.3464                    0.12      F |m| 0.00 to 0.17 Ru |m| 1.59 to 2.15
↑ xz xy, ↓ xz xy          1.4357                    0.93      F |m| 0.00 to 0.16 Ru |m| 0.01 to 1.63

Occupation-matrix control in r²SCAN+U, polymorph S150, Ru with 3 electrons on two of the cell's three Ru ions, over which the whole cell's energy is shared, while the others start as they last ended: 12 of 12 starts converged, and the lowest 12 end within 1 meV an ion of each other
above lowest (eV an ion)  gap (eV)  moments (μB)
0.0000                    1.91      F |m| 0.00 to 0.17 Ru |m| 1.12 to 1.62

Our DFT code, U-ramping in r²SCAN+U, polymorph S150 (some columns)
ramp step   1: up U = 0.0000 eV  F+E_penalty+E_count = -141541.19842074 eV  (n_scf = 29, accepted)
ramp step   2: up U = 0.2500 eV  F+E_penalty+E_count = -141540.58541902 eV  (n_scf = 12, accepted)
ramp step   3: up U = 0.5000 eV  F+E_penalty+E_count = -141539.97488285 eV  (n_scf = 12, accepted)
ramp step   4: up U = 1.0000 eV  F+E_penalty+E_count = -141538.76108059 eV  (n_scf = 13, accepted)
ramp step   5: up U = 1.5000 eV  F+E_penalty+E_count = -141537.55663649 eV  (n_scf = 13, accepted)
ramp step   6: up U = 2.2500 eV  F+E_penalty+E_count = -141535.76646258 eV  (n_scf = 15, accepted)
ramp step   7: up U = 3.0000 eV  F+E_penalty+E_count = -141533.99476517 eV  (n_scf = 15, accepted)
ramp step   8: up U = 3.4800 eV  F+E_penalty+E_count = -141532.87009050 eV  (n_scf = 15, accepted)

The routes to the ground state at that U, polymorph S150. Each is named for its start, which the run is free to leave. The fillings tried have the nominal charge's count of electrons, or one within an electron of it. Where none of them beat the state that the search began with, an element's lowest filling is that state's
route                          E (eV)         gap (eV)  moments (μB)
lowest of all                  -141532.87009  1.905     F |m| 0.00 to 0.17 Ru +1.12,+1.55,+1.62
each element's lowest filling  -141532.87008  1.906     F |m| 0.00 to 0.17 Ru +1.12,+1.55,+1.62
Our code's search              -141532.87009  1.905     F |m| 0.00 to 0.17 Ru +1.12,+1.55,+1.62
U-ramping                      -141532.87009  1.905     F |m| 0.00 to 0.17 Ru +1.12,+1.55,+1.62

The state that goes on, after relaxation of the cell and atoms in r²SCAN+U+D4, polymorph S150
state      atoms  volume (Å³ an atom)  space group  E (eV)         gap (eV)  moments (μB)
filling 1  56     14.11                P1           -141535.89056  2.167     F |m| 0.00 to 0.17 Ru +1.13,+1.55,+1.63

The primitive cell to which the supercells and wavevectors below refer, and its spins, polymorph S150
a =   7.7672   0.0563   0.0165  (Å; length 7.767)
b =   1.7726   8.1462  -0.0518  (Å; length 8.337)
c =   2.4651   0.3425  12.5111  (Å; length 12.756)
element  fractional position   moment (μB)
Ru       0.3155 0.7851 0.9803  +1.12
Ru       0.7406 0.5420 0.0550  +1.55
Ru       0.8981 0.9673 0.7321  +1.63

Collinear spin orders in r²SCAN+U, polymorph S150: the lowest 14 of 32, each against parallel spins in its own supercell (rows of the matrix on the primitive cell)
supercell    spins   above parallel (meV a primitive cell)  gap (eV)
200/010/001  uudddu  -0.223                                 2.19
101/010/002  uddduu  -0.221                                 2.19
101/011/002  ududud  -0.176                                 2.19
110/020/001  uuuddd  -0.174                                 2.19
110/020/001  uudddu  -0.153                                 2.19
101/011/002  uddduu  -0.149                                 2.19
100/010/002  uddduu  -0.139                                 2.17
100/010/001  uud     -0.137                                 2.16
101/010/002  ududud  -0.086                                 2.19
100/020/001  uuuddd  -0.085                                 2.17
200/010/001  uuuddd  -0.084                                 2.19
100/011/002  ududud  -0.084                                 2.17
100/020/001  uudddu  -0.064                                 2.17
100/011/002  uddduu  -0.064                                 2.17

The order that is called the lowest from here on, polymorph S150
uddduu in 101/010/002
It lies 0.002 meV a primitive cell above uudddu in 200/010/001, and is taken because a near-tie goes to the earlier supercell in a fixed list, and to parallel spins.

Heisenberg fit, E = −Σ J s·s′ over pairs of unit spins within 10.25 Å, polymorph S150: 32 orders, rms energy 1.535 meV, rms miss of an order that is left out 0.241 meV
pair   distance (Å)  pairs a cell  J (meV)         error (meV)
Ru–Ru  3.74–3.74     1             1.114           0.040
Ru–Ru  4.91–4.91     1             0.001           0.039
Ru–Ru  5.20–5.20     1             -0.052          0.039
Ru–Ru  5.40–5.44     2             -0.014          0.025
Ru–Ru  6.27–6.27     1             -0.023          0.031
Ru–Ru  6.88–6.88     1             not determined
Ru–Ru  7.77–7.78     4             not determined
Ru–Ru  7.92–7.92     1             not determined
Ru–Ru  8.34–8.42     4             not determined
Ru–Ru  9.13–9.13     1             not determined
Ru–Ru  9.47–9.47     1             not determined
Ru–Ru  9.61–9.61     1             not determined
Ru–Ru  9.78–9.78     1             not determined
Ru–Ru  9.92–9.92     1             not determined
Ru–Ru  10.07–10.07   4             not determined
Ru–Ru  10.19–10.21   2             not determined

Our DFT code, HSE06, polymorph S150, the lowest order, run in supercell 101/010/002
Crystal: 112 atoms, lattice volume = 1580.359 Å³
Magnetization: 0.0000 μB (494.0000 up, 494.0000 down)
Absolute magnetization: 16.9015 μB (∫|ρ↑−ρ↓|, with the PAW one-centre terms)
E sigma→0 (E₀):  -282692.343062 eV

Our DFT code, HSE06, polymorph S150, a rival (uud in 100/010/001), run in supercell 101/010/002
Crystal: 112 atoms, lattice volume = 1580.359 Å³
Magnetization: 4.0000 μB (496.0000 up, 492.0000 down)
Absolute magnetization: 16.9022 μB (∫|ρ↑−ρ↓|, with the PAW one-centre terms)
E sigma→0 (E₀):  -282692.343080 eV

Classical Monte Carlo on the fitted couplings, without anisotropy, polymorph S150. Those that aren't determined keep the damped fit's own values. The order parameter m is the root of the spins' share in their strongest wavevector, and the other columns are the largest cell's. χ is from the net moment's mean square with nothing subtracted, so in a cell with a net moment it grows with the cell
T (K)   m, 432 spins  m, 1440 spins  m, 4032 spins  C (k_B a spin)  χ (μB/T a spin)  net moment / saturation  wavevector
0.0933  0.636         0.650          0.540          1.02            0.756            0.006                    0.5 0 0.5
0.124   0.536         0.470          0.492          1.21            0.916            0.007                    0.5 0 0.5
0.164   0.545         0.408          0.316          1.08            0.775            0.008                    0.5 0 0
0.218   0.357         0.260          0.175          1.00            0.806            0.009                    0.5 0 0.25
0.289   0.293         0.186          0.122          0.81            0.745            0.010                    0.5 0 0.375

Peaks in that Monte Carlo, polymorph S150
spins  peak of m's variance (K)  maximum of smoothed C (K)  its height (k_B a spin)
432    0.19                      0.218                      1.16
1440   0.15                      0.124                      1.23
4032   0.13                      0.203                      1.23
peak of m's variance for 8 sets of couplings drawn from the fit's errors, each cooled through half as many temperatures, 432 spins (K): 0.38, 0.21, 0.11, 0.12, 0.56, 0.26, 0.43, 0.18
their standard deviation (K): 0.16
m at the lowest temperature (0.0933 K), from the smallest cell to the largest: 0.636, 0.650, 0.540
the largest cell's strongest wavevector at the 5 temperatures below the peak: 0.5 0 0.5 at 5
its highest m there: 0.589, too low to establish an order with one wavevector

The lowest order after its own relaxation in r²SCAN+U+D4, polymorph S150. A supercell has its own k-mesh, so this energy doesn't compare with the primitive cell's
state         atoms  volume (Å³ an atom)  space group  E (eV)         gap (eV)  moments (μB)
lowest order  112    14.11                P1           -283071.78181  2.194     F |m| 0.00 to 0.17 Ru +1.12,-1.55,-1.63,-1.12,+1.55,+1.63



Our DFT code, the lowest of the runs with spin–orbit coupling, polymorph S150. Fully relativistic potentials give this energy a zero of its own.
r²SCAN+U gives a shell that isn't half full too little orbital moment, in an f shell by several times, so its orbital and total moments here are unreliable
Magnetization: |M| = 0.0000 μB,  M = (-0.0000, -0.0000, -0.0000) μB
E sigma→0 (E₀):  -282637.548687 eV
--- Hubbard shell moments (per corrected site; Tr N in electrons; μ in μ_B) ---
  shell 0 (Ru): Tr N=5.7796  μ_S=(-0.9048, +0.8490, +1.0019)  μ_L=(-0.0252, +0.0197, +0.0294)  μ=(-0.9300, +0.8687, +1.0313)
  shell 1 (Ru): Tr N=5.5282  μ_S=(+1.2081, -1.1330, -1.3383)  μ_L=(-0.0176, +0.0161, +0.0185)  μ=(+1.1905, -1.1170, -1.3198)
  shell 2 (Ru): Tr N=5.4959  μ_S=(+1.2334, -1.1568, -1.3659)  μ_L=(-0.0157, +0.0165, +0.0178)  μ=(+1.2178, -1.1403, -1.3481)
  shell 3 (Ru): Tr N=5.7796  μ_S=(+0.9048, -0.8490, -1.0019)  μ_L=(+0.0252, -0.0197, -0.0294)  μ=(+0.9300, -0.8687, -1.0313)
  shell 4 (Ru): Tr N=5.5282  μ_S=(-1.2081, +1.1330, +1.3383)  μ_L=(+0.0176, -0.0161, -0.0185)  μ=(-1.1905, +1.1170, +1.3198)
  (the other shells' lines are left out)

Our DFT code, high-frequency dielectric tensor by linear response in HSE06, polymorph S150, and the hybrid's share of exact exchange
  2.600   -0.021   -0.012
 -0.021    2.552    0.053
 -0.012    0.053    2.578
3 / trace = 3 / 7.730 = 0.388
Our DFT code warned that the k-mesh looks too coarse for this response.

On the structure relaxed in r2SCAN+EpsX+D4, polymorph S150 (112 atoms, P1, 14.019 Å³ an atom). The gaps are between the points of a coarse k-mesh, and so are upper limits
method and order                E (eV)         gap (eV)  net moment (μB)  moments (μB)
r2SCAN+EpsX+D4, lowest order    -282958.7662   4.642     0.0              F |m| 0.00 to 0.16 Ru +1.13,-1.61,-1.68,-1.13,+1.61,+1.68
r2SCAN+EpsX+D4, parallel spins  -282958.76616  4.632     16.0             F |m| 0.00 to 0.16 Ru +1.13,+1.61,+1.68,+1.13,+1.61,+1.68
HSE06+D4, lowest order          -282704.42333  1.866     0.0              F |m| 0.00 to 0.18 Ru +1.08,-1.50,-1.58,-1.08,+1.50,+1.58

The lowest order's own cell after that relaxation, and its moments over 0.3 μB, polymorph S150
a =   1.6759   8.0633   0.0132  (Å; length 8.236)
b =  -5.2070   0.4270  12.7804  (Å; length 13.807)
c =  15.2259  -0.0056   0.0251  (Å; length 15.226)
element  fractional position   moment (μB)
Ru       0.7946 0.9737 0.6405  +1.13
Ru       0.5421 0.0563 0.3953  -1.61
Ru       0.9628 0.7256 0.8184  -1.68
Ru       0.7946 0.9737 0.1405  -1.13
Ru       0.5421 0.0563 0.8953  +1.61
Ru       0.9628 0.7256 0.3184  +1.68

### Limits

An order is the lowest only among the collinear ones that were tried, and on the one state of the open shells that they started from. Any temperature is for classical spins with fitted couplings. For an open f shell that isn't half filled, those leave out the shell's large anisotropy, and the temperature is no prediction.

## Charges and bonding of Hg2Ge3Ru3Pb4F44 in polymorph S150

It is one ordered structure, in space group P1.

Bader's analysis divides space at the surfaces across which the electron density has no gradient, so that each nucleus has a basin. The basins were found in the density of all electrons, rebuilt from the projector-augmented waves, with the weights of Yu and Trinkle in critic2. The smooth valence density was then added up in them, since a grid can't resolve the cusps at the nuclei.

The cell has 56 atoms, and these vectors in Å, which fix the axes x, y and z and all fractional coordinates: a₁ = (7.7204, 0.0814, 0.0020); a₂ = (1.7887, 8.0771, -0.0280); a₃ = (2.4277, 0.3889, 12.4671). The density is that of r²SCAN+rVV10 in VASP at 600 eV, on a 3×2×2 mesh of k-points, and is tabulated on a grid of 120×120×192 points. A Hubbard U − J of 2.1 eV on the d shell of Ru is added, as calculated in VASP for this composition, chosen within the range tried to match HSE06's moment, and the structure is kept as it was relaxed, without a U and with the relaxation's own spins. The spins are in the lowest collinear order that was found for a cell of 56 atoms, with opposed sublattices.

```
       N       E                     dE             d eps       ncg     rms          rms(c)
DAV:   1     0.153495524764E+05    0.15350E+05   -0.21778E+05 13472   0.360E+03
DAV:   2     0.402985795016E+04   -0.11320E+05   -0.10696E+05 10128   0.152E+03
DAV:   3     0.469503756871E+02   -0.39829E+04   -0.36714E+04 13448   0.700E+02
DAV:   4    -0.842733973445E+03   -0.88968E+03   -0.85719E+03 17136   0.352E+02
DAV:   5    -0.926250006100E+03   -0.83516E+02   -0.81770E+02 19248   0.137E+02
DAV:   6    -0.930312470918E+03   -0.40625E+01   -0.40218E+01 19160   0.328E+01    0.820E+01
DAV:   7    -0.674772142230E+03    0.25554E+03   -0.36225E+02 16992   0.600E+01    0.515E+01
DAV:   8    -0.673707953649E+03    0.10642E+01   -0.30531E+01 18384   0.310E+01    0.422E+01
DAV:   9    -0.672800737546E+03    0.90722E+00   -0.18138E+01 18624   0.388E+01    0.221E+01
DAV:  10    -0.673660786430E+03   -0.86005E+00   -0.59515E+00 18096   0.125E+01    0.134E+01
DAV:  11    -0.673654997255E+03    0.57892E-02   -0.19199E+00 14288   0.119E+01    0.291E+00
DAV:  12    -0.673655661297E+03   -0.66404E-03   -0.71754E-01 18136   0.551E+00    0.256E+00
DAV:  13    -0.673660921040E+03   -0.52597E-02   -0.71776E-02 18504   0.172E+00    0.133E+00
DAV:  14    -0.673659769723E+03    0.11513E-02   -0.99699E-03 17216   0.813E-01    0.798E-01
DAV:  15    -0.673659083055E+03    0.68667E-03   -0.78631E-03 17576   0.749E-01    0.273E-01
DAV:  16    -0.673658874106E+03    0.20895E-03   -0.48267E-03 16984   0.448E-01    0.278E-01
DAV:  17    -0.673658745968E+03    0.12814E-03   -0.97104E-04 17320   0.165E-01    0.223E-01
DAV:  18    -0.673658669987E+03    0.75981E-04   -0.21735E-04 15904   0.203E-01    0.246E-01
DAV:  19    -0.673658248534E+03    0.42145E-03   -0.48968E-04 12848   0.403E-01    0.643E-02
DAV:  20    -0.673658300446E+03   -0.51912E-04   -0.79128E-04 15664   0.107E-01    0.575E-02
DAV:  21    -0.673658282383E+03    0.18063E-04   -0.32158E-05  6760   0.640E-02    0.383E-02
DAV:  22    -0.673658238638E+03    0.43745E-04   -0.44519E-05  9064   0.145E-01    0.387E-02
DAV:  23    -0.673658243450E+03   -0.48120E-05   -0.14580E-04 11376   0.635E-02
   1 F= -.67365824E+03 E0= -.67365824E+03  d E =-.126276E-35  mag=     2.0000
```

This is critic2's table, with the atoms in order of atomic number. Volumes are in bohr³, each of 0.14818 Å³. The last column has the valence electrons in each basin, and the columns cp, ncp and mult, which label the sites, aren't used. Nor are Pop and Lap, the sums of the whole density and its Laplacian, which the cusps spoil.

```
* Integrated atomic properties
# Integrable properties 1 to 4
# Id   cp   ncp   Name  Z   mult     Volume            Pop             Lap          electrons
  1    1    1      F    9   --   8.05612928E+01  9.62500076E+00 -1.19661407E-01  7.61852828E+00
  2    2    2      F    9   --   9.76276495E+01  9.65054672E+00 -3.66620237E-01  7.69887847E+00
  3    3    3      F    9   --   8.86523768E+01  9.52362476E+00 -4.98524023E-03  7.58969100E+00
  4    4    4      F    9   --   1.03139742E+02  9.78997110E+00 -2.60594024E+00  7.69095970E+00
  5    5    5      F    9   --   9.33255307E+01  9.58564570E+00  2.00651382E+00  7.63089746E+00
  6    6    6      F    9   --   1.01330103E+02  9.58792614E+00  6.92599604E-01  7.65605478E+00
  7    7    7      F    9   --   8.82552535E+01  9.55805233E+00 -1.16095231E+00  7.58296280E+00
  8    8    8      F    9   --   1.03791786E+02  9.73413661E+00  3.83897784E-01  7.72683228E+00
  9    9    9      F    9   --   9.92857905E+01  9.66096034E+00  2.10980020E-01  7.64299023E+00
  10   10   10     F    9   --   1.04601411E+02  9.74253641E+00  3.39198970E-01  7.44883032E+00
  11   11   11     F    9   --   9.17088467E+01  9.64227167E+00  5.37729717E-01  7.70435119E+00
  12   12   12     F    9   --   1.09879095E+02  9.76222451E+00  2.30832686E-01  7.71367555E+00
  13   13   13     F    9   --   1.06137724E+02  9.49001069E+00  3.73162773E-01  7.51697806E+00
  14   14   14     F    9   --   9.76224070E+01  9.49344082E+00  3.47113902E-02  7.54174866E+00
  15   15   15     F    9   --   9.66627239E+01  9.66914878E+00 -4.10278862E-01  7.70981326E+00
  16   16   16     F    9   --   9.66257206E+01  9.77396269E+00  1.52563242E-01  7.62308816E+00
  17   17   17     F    9   --   1.00249680E+02  9.62719564E+00  1.15284558E+00  7.70092119E+00
  18   18   18     F    9   --   8.38425319E+01  9.65857789E+00  2.01624796E-01  7.71276649E+00
  19   19   19     F    9   --   8.45931507E+01  9.71490555E+00  2.65553062E-01  7.73983515E+00
  20   20   20     F    9   --   7.99355433E+01  9.61682254E+00 -3.56482931E-02  7.68184133E+00
  21   21   21     F    9   --   1.01399530E+02  9.77026007E+00 -2.66368283E-02  7.64890437E+00
  22   22   22     F    9   --   9.46785694E+01  9.69680395E+00 -5.33911868E-01  7.74726671E+00
  23   23   23     F    9   --   9.90434062E+01  9.70063056E+00 -6.38503818E-02  7.65204314E+00
  24   24   24     F    9   --   9.20009060E+01  9.67463153E+00  1.23974679E-01  7.71436927E+00
  25   25   25     F    9   --   9.65185517E+01  9.50457432E+00  1.59816295E-01  7.51441856E+00
  26   26   26     F    9   --   1.05858868E+02  9.44904083E+00  7.38392004E-02  7.50461042E+00
  27   27   27     F    9   --   9.71670793E+01  9.40993986E+00  7.08793495E-02  7.44039009E+00
  28   28   28     F    9   --   1.23635620E+02  9.56799644E+00 -3.04015530E-01  7.55452013E+00
  29   29   29     F    9   --   9.06141977E+01  9.67414690E+00 -5.14238863E-01  7.68741126E+00
  30   30   30     F    9   --   8.95865981E+01  9.60129173E+00 -1.05678035E-01  7.61252686E+00
  31   31   31     F    9   --   8.77592381E+01  9.68353693E+00 -3.15038444E-01  7.72112928E+00
  32   32   32     F    9   --   1.03254592E+02  9.78603107E+00  3.06190041E-01  7.61597962E+00
  33   33   33     F    9   --   1.09400072E+02  9.48885590E+00 -1.15774132E-01  7.53730943E+00
  34   34   34     F    9   --   1.10571802E+02  9.69666071E+00  1.57390858E-02  7.67075201E+00
  35   35   35     F    9   --   9.72430879E+01  9.65918686E+00  4.70502558E-01  7.70723644E+00
  36   36   36     F    9   --   9.75543275E+01  9.80645858E+00 -6.66632989E-01  7.65899754E+00
  37   37   37     F    9   --   9.20427827E+01  9.58782379E+00 -2.07119350E-01  7.63802234E+00
  38   38   38     F    9   --   9.84825865E+01  9.53470836E+00 -1.29585615E-01  7.59910340E+00
  39   39   39     F    9   --   1.01031744E+02  9.57444104E+00 -1.06745344E-01  7.59566329E+00
  40   40   40     F    9   --   9.47152415E+01  9.67875225E+00  3.54670574E-01  7.69807283E+00
  41   41   41     F    9   --   9.81757671E+01  9.57206564E+00  3.21951543E-02  7.56508401E+00
  42   42   42     F    9   --   1.02648139E+02  9.44995299E+00 -2.43157112E-02  7.50896464E+00
  43   43   43     F    9   --   8.49315588E+01  9.58732466E+00 -7.97920870E-01  7.62025226E+00
  44   44   44     F    9   --   1.02028534E+02  9.71114946E+00  8.67739146E-02  7.67493998E+00
  45   45   45     Ge   32  --   3.76732567E+01  3.83969767E+01  1.73246976E-01  1.12139813E+01
  46   46   46     Ge   32  --   3.74576971E+01  2.84731589E+01 -1.72454399E-01  1.11992763E+01
  47   47   47     Ge   32  --   4.53031896E+01  2.76959753E+01 -3.99389611E-01  1.12438642E+01
  48   48   48     Ru   44  --   6.89592260E+01  4.08644809E+01  2.25677566E+00  1.37159209E+01
  49   49   49     Ru   44  --   6.43442531E+01  3.98620958E+01  2.66926950E-02  1.34664412E+01
  50   50   50     Ru   44  --   6.33628333E+01  3.97846716E+01  2.68605263E-01  1.34330564E+01
  51   51   51     Hg   80  --   1.22151075E+02  7.19863923E+01 -1.47782809E-01  1.85372251E+01
  52   52   52     Hg   80  --   1.12833892E+02  7.33913693E+01  3.77960390E-01  1.85077426E+01
  53   53   53     Pb   82  --   9.30101218E+01  7.35087256E+01 -1.92929086E-01  1.35722169E+01
  54   54   54     Pb   82  --   1.35706020E+02  7.60007109E+01 -9.71823224E-02  1.42789353E+01
  55   55   55     Pb   82  --   8.73738512E+01  7.73825467E+01  9.83644916E-02  1.34919268E+01
  56   56   56     Pb   82  --   8.80588913E+01  7.34780855E+01 -1.85315100E+00  1.35198031E+01
------------------------------------------------------------------------------------------------
  Sum                            5.23440546E+03  1.08459842E+03  1.54507518E-11  5.02000002E+02
```

critic2 took 9.7 s, reading the grids included, with 16 threads (Intel(R) Xeon(R) Processor @ 2.80GHz).

The basins hold 502.000 of the cell's 502 valence electrons, and fill 775.66 of its 775.66 Å³. An atom's charge is the valence count that the calculation gives it, less the electrons N in its basin. Its radius is that of a sphere of the basin's volume.

The moments are sums of VASP's spin density in soft-edged spheres round the atoms, as large as can be without overlapping (radii F 0.77 Å, Ru 0.82 Å). They miss the spin between the spheres, so they can lie below VASP's projected moments.

| Site | Atoms | Fractional position | Valence | N | Charge (e) | Volume (Å³) | Radius (Å) | Moment in a sphere (μB) |
| --- | --- | --- | --- | --- | --- | --- | --- | --- |
| Hg1 | 1 | 0.531 0.146 0.065 | 20 | 18.537 | +1.463 | 18.10 | 1.63 | 0.00 |
| Hg2 | 1 | 0.263 0.822 0.449 | 20 | 18.508 | +1.492 | 16.72 | 1.59 | 0.00 |
| Ge1 | 1 | 0.399 0.418 0.271 | 14 | 11.214 | +2.786 | 5.58 | 1.10 | 0.00 |
| Ge2 | 1 | 0.801 0.768 0.394 | 14 | 11.199 | +2.801 | 5.55 | 1.10 | 0.00 |
| Ge3 | 1 | 0.305 0.313 0.825 | 14 | 11.244 | +2.756 | 6.71 | 1.17 | 0.00 |
| Ru1 | 1 | 0.315 0.786 0.979 | 16 | 13.716 | +2.284 | 10.22 | 1.35 | +1.12 |
| Ru2 | 1 | 0.740 0.546 0.056 | 16 | 13.466 | +2.534 | 9.53 | 1.32 | +1.56 |
| Ru3 | 1 | 0.901 0.964 0.732 | 16 | 13.433 | +2.567 | 9.39 | 1.31 | -1.59 |
| Pb1 | 1 | 0.024 0.022 0.179 | 16 | 13.572 | +2.428 | 13.78 | 1.49 | 0.00 |
| Pb2 | 1 | 0.798 0.270 0.467 | 16 | 14.279 | +1.721 | 20.11 | 1.69 | 0.00 |
| Pb3 | 1 | 0.567 0.666 0.685 | 16 | 13.492 | +2.508 | 12.95 | 1.46 | 0.00 |
| Pb4 | 1 | 0.253 0.327 0.533 | 16 | 13.520 | +2.480 | 13.05 | 1.46 | 0.00 |
| F1 | 1 | 0.521 0.593 0.989 | 7 | 7.619 | -0.619 | 11.94 | 1.42 | +0.04 |
| F2 | 1 | 0.888 0.813 0.251 | 7 | 7.699 | -0.699 | 14.47 | 1.51 | 0.00 |
| F3 | 1 | 0.998 0.889 0.592 | 7 | 7.590 | -0.590 | 13.14 | 1.46 | -0.08 |
| F4 | 1 | 0.482 0.199 0.245 | 7 | 7.691 | -0.691 | 15.28 | 1.54 | 0.00 |
| F5 | 1 | 0.264 0.570 0.543 | 7 | 7.631 | -0.631 | 13.83 | 1.49 | 0.00 |
| F6 | 1 | 0.160 0.979 0.310 | 7 | 7.656 | -0.656 | 15.02 | 1.53 | 0.00 |
| F7 | 1 | 0.243 0.797 0.132 | 7 | 7.583 | -0.583 | 13.08 | 1.46 | +0.03 |
| F8 | 1 | 0.797 0.560 0.369 | 7 | 7.727 | -0.727 | 15.38 | 1.54 | 0.00 |
| F9 | 1 | 0.224 0.150 0.112 | 7 | 7.643 | -0.643 | 14.71 | 1.52 | -0.01 |
| F10 | 1 | 0.942 0.491 0.115 | 7 | 7.449 | -0.449 | 15.50 | 1.55 | +0.16 |
| F11 | 1 | 0.357 0.630 0.300 | 7 | 7.704 | -0.704 | 13.59 | 1.48 | 0.00 |
| F12 | 1 | 0.568 0.832 0.379 | 7 | 7.714 | -0.714 | 16.28 | 1.57 | 0.00 |
| F13 | 1 | 0.661 0.748 0.122 | 7 | 7.517 | -0.517 | 15.73 | 1.55 | +0.16 |
| F14 | 1 | 0.769 0.336 0.002 | 7 | 7.542 | -0.542 | 14.47 | 1.51 | +0.13 |
| F15 | 1 | 0.198 0.379 0.361 | 7 | 7.710 | -0.710 | 14.32 | 1.51 | 0.00 |
| F16 | 1 | 0.799 0.041 0.105 | 7 | 7.623 | -0.623 | 14.32 | 1.51 | 0.00 |
| F17 | 1 | 0.311 0.445 0.153 | 7 | 7.701 | -0.701 | 14.86 | 1.52 | 0.00 |
| F18 | 1 | 0.030 0.704 0.412 | 7 | 7.713 | -0.713 | 12.42 | 1.44 | 0.00 |
| F19 | 1 | 0.504 0.372 0.391 | 7 | 7.740 | -0.740 | 12.54 | 1.44 | 0.00 |
| F20 | 1 | 0.623 0.446 0.191 | 7 | 7.682 | -0.682 | 11.85 | 1.41 | +0.03 |
| F21 | 1 | 0.875 0.223 0.266 | 7 | 7.649 | -0.649 | 15.03 | 1.53 | 0.00 |
| F22 | 1 | 0.798 0.979 0.418 | 7 | 7.747 | -0.747 | 14.03 | 1.50 | 0.00 |
| F23 | 1 | 0.977 0.407 0.558 | 7 | 7.652 | -0.652 | 14.68 | 1.52 | 0.00 |
| F24 | 1 | 0.372 0.499 0.778 | 7 | 7.714 | -0.714 | 13.63 | 1.48 | 0.00 |
| F25 | 1 | 0.175 0.638 0.975 | 7 | 7.514 | -0.514 | 14.30 | 1.51 | +0.17 |
| F26 | 1 | 0.028 0.769 0.783 | 7 | 7.505 | -0.505 | 15.69 | 1.55 | -0.15 |
| F27 | 1 | 0.849 0.637 0.936 | 7 | 7.440 | -0.440 | 14.40 | 1.51 | +0.16 |
| F28 | 1 | 0.731 0.525 0.773 | 7 | 7.554 | -0.554 | 18.32 | 1.64 | 0.00 |
| F29 | 1 | 0.591 0.469 0.585 | 7 | 7.687 | -0.687 | 13.43 | 1.47 | 0.00 |
| F30 | 1 | 0.477 0.927 0.978 | 7 | 7.612 | -0.612 | 13.28 | 1.47 | +0.10 |
| F31 | 1 | 0.739 0.736 0.540 | 7 | 7.721 | -0.721 | 13.00 | 1.46 | 0.00 |
| F32 | 1 | 0.492 0.184 0.558 | 7 | 7.616 | -0.616 | 15.30 | 1.54 | 0.00 |
| F33 | 1 | 0.791 0.037 0.868 | 7 | 7.537 | -0.537 | 16.21 | 1.57 | -0.13 |
| F34 | 1 | 0.105 0.327 0.912 | 7 | 7.671 | -0.671 | 16.39 | 1.58 | 0.00 |
| F35 | 1 | 0.187 0.344 0.710 | 7 | 7.707 | -0.707 | 14.41 | 1.51 | 0.00 |
| F36 | 1 | 0.190 0.109 0.495 | 7 | 7.659 | -0.659 | 14.46 | 1.51 | 0.00 |
| F37 | 1 | 0.697 0.862 0.731 | 7 | 7.638 | -0.638 | 13.64 | 1.48 | -0.05 |
| F38 | 1 | 0.379 0.820 0.613 | 7 | 7.599 | -0.599 | 14.59 | 1.52 | 0.00 |
| F39 | 1 | 0.778 0.157 0.668 | 7 | 7.596 | -0.596 | 14.97 | 1.53 | -0.09 |
| F40 | 1 | 0.436 0.308 0.929 | 7 | 7.698 | -0.698 | 14.04 | 1.50 | 0.00 |
| F41 | 1 | 0.116 0.967 0.982 | 7 | 7.565 | -0.565 | 14.55 | 1.51 | +0.04 |
| F42 | 1 | 0.090 0.062 0.733 | 7 | 7.509 | -0.509 | 15.21 | 1.54 | -0.13 |
| F43 | 1 | 0.379 0.795 0.823 | 7 | 7.620 | -0.620 | 12.59 | 1.44 | +0.02 |
| F44 | 1 | 0.424 0.123 0.782 | 7 | 7.675 | -0.675 | 15.12 | 1.53 | 0.00 |

For an error bar the charges were found again in r²SCAN+U with lighter settings: 500 eV, a 2×1×1 mesh, a grid of 96×100×150 points and no rVV10.

```
* Integrated atomic properties
# Integrable properties 1 to 4
# Id   cp   ncp   Name  Z   mult     Volume            Pop             Lap          electrons
  1    1    1      F    9   --   8.05925335E+01  9.53878642E+00 -3.33366461E-02  7.61885659E+00
  2    2    2      F    9   --   9.76275767E+01  9.59807920E+00  1.06098720E-01  7.70012794E+00
  3    3    3      F    9   --   8.83444801E+01  9.60035817E+00 -8.39037078E-01  7.58556912E+00
  4    4    4      F    9   --   1.02954803E+02  9.90464667E+00 -8.21067175E-02  7.69276493E+00
  5    5    5      F    9   --   9.33983305E+01  9.55862906E+00 -6.65594645E+00  7.63356388E+00
  6    6    6      F    9   --   1.01032664E+02  9.56685784E+00 -8.95855746E-01  7.65707081E+00
  7    7    7      F    9   --   8.83481174E+01  9.54380612E+00 -5.16072950E-01  7.58172278E+00
  8    8    8      F    9   --   1.03930094E+02  9.65250634E+00 -1.81946848E+00  7.72600761E+00
  9    9    9      F    9   --   9.94566443E+01  9.65879035E+00  1.38686130E+00  7.64509717E+00
  10   10   10     F    9   --   1.04197591E+02  9.41792098E+00  1.81443096E-01  7.44427618E+00
  11   11   11     F    9   --   9.16764709E+01  9.90060270E+00  1.55688037E+00  7.70625475E+00
  12   12   12     F    9   --   1.10101909E+02  9.68523689E+00 -4.35272774E+00  7.71552360E+00
  13   13   13     F    9   --   1.05806063E+02  9.45927245E+00 -1.83549940E+00  7.51460557E+00
  14   14   14     F    9   --   9.77441777E+01  9.46562161E+00 -3.27820173E-01  7.54087046E+00
  15   15   15     F    9   --   9.63781066E+01  1.01852669E+01 -4.51759232E+00  7.71013643E+00
  16   16   16     F    9   --   9.67452152E+01  9.60371526E+00  9.42206840E-01  7.62458276E+00
  17   17   17     F    9   --   1.00254597E+02  9.69309932E+00 -4.73547759E-01  7.70062181E+00
  18   18   18     F    9   --   8.40674515E+01  9.68755500E+00 -2.98879267E+00  7.71402406E+00
  19   19   19     F    9   --   8.45055772E+01  9.61756468E+00  1.48673937E-01  7.74020266E+00
  20   20   20     F    9   --   7.98515241E+01  9.56181804E+00  7.75686330E-02  7.68155802E+00
  21   21   21     F    9   --   1.01409094E+02  9.72289070E+00  1.04632812E+00  7.65081072E+00
  22   22   22     F    9   --   9.49712500E+01  9.69369376E+00  2.13994988E+00  7.74617776E+00
  23   23   23     F    9   --   9.91322744E+01  9.55875247E+00  5.04057775E+00  7.65035604E+00
  24   24   24     F    9   --   9.20948611E+01  9.67102532E+00 -2.79643715E-01  7.71442674E+00
  25   25   25     F    9   --   9.64434088E+01  9.58818650E+00  2.65969876E-01  7.51229764E+00
  26   26   26     F    9   --   1.05877362E+02  9.40360919E+00  7.11332755E-02  7.50163652E+00
  27   27   27     F    9   --   9.69981987E+01  9.29456703E+00 -1.03040560E-01  7.43667030E+00
  28   28   28     F    9   --   1.23605988E+02  9.54018681E+00 -2.02083681E-01  7.55455980E+00
  29   29   29     F    9   --   9.07143774E+01  9.71525720E+00 -2.48375618E-01  7.68832556E+00
  30   30   30     F    9   --   8.96285507E+01  9.51243852E+00 -1.26845883E+00  7.61273254E+00
  31   31   31     F    9   --   8.77295866E+01  9.74575482E+00  2.53917476E-01  7.72013176E+00
  32   32   32     F    9   --   1.03224479E+02  9.53049921E+00  4.84964729E-01  7.61665863E+00
  33   33   33     F    9   --   1.09063863E+02  9.60621675E+00  5.57894520E-01  7.53276857E+00
  34   34   34     F    9   --   1.10307317E+02  9.69126005E+00 -1.43338711E-02  7.66711955E+00
  35   35   35     F    9   --   9.67899069E+01  9.59004283E+00  4.81014671E+00  7.70546312E+00
  36   36   36     F    9   --   9.79791359E+01  9.69536208E+00 -2.69015860E+00  7.66327363E+00
  37   37   37     F    9   --   9.21279410E+01  9.60742201E+00  5.10467548E-01  7.63798050E+00
  38   38   38     F    9   --   9.82451542E+01  9.68721271E+00 -1.97108413E-01  7.59843656E+00
  39   39   39     F    9   --   1.01005962E+02  9.56325097E+00  2.90222418E-01  7.59389758E+00
  40   40   40     F    9   --   9.46612781E+01  9.68297610E+00 -1.04061351E+00  7.69750734E+00
  41   41   41     F    9   --   9.81659670E+01  9.54117115E+00  1.15748426E-01  7.56370976E+00
  42   42   42     F    9   --   1.02631668E+02  9.52911742E+00  1.19466037E+00  7.50577748E+00
  43   43   43     F    9   --   8.46904230E+01  9.46060634E+00  9.38013435E-01  7.61836808E+00
  44   44   44     F    9   --   1.01923450E+02  9.62774604E+00 -2.84119790E-02  7.67286859E+00
  45   45   45     Ge   32  --   3.76554214E+01  2.80141071E+01 -5.02974174E-01  1.12156164E+01
  46   46   46     Ge   32  --   3.75126437E+01  3.49804089E+01  3.31516042E+00  1.12042101E+01
  47   47   47     Ge   32  --   4.53726242E+01  2.81199576E+01 -1.53988268E+00  1.12474999E+01
  48   48   48     Ru   44  --   6.90103846E+01  4.02797671E+01  7.59821906E-01  1.37202507E+01
  49   49   49     Ru   44  --   6.44190961E+01  3.94447376E+01  1.43138870E-01  1.34738710E+01
  50   50   50     Ru   44  --   6.34917922E+01  3.95706096E+01 -1.56215189E-01  1.34417730E+01
  51   51   51     Hg   80  --   1.22232915E+02  7.29188174E+01 -1.57370003E+00  1.85345778E+01
  52   52   52     Hg   80  --   1.13040015E+02  7.17871505E+01  1.36997779E+00  1.85081888E+01
  53   53   53     Pb   82  --   9.30872023E+01  8.30071641E+01 -1.42789080E+00  1.35709968E+01
  54   54   54     Pb   82  --   1.35705948E+02  7.85349308E+01  3.07900313E-01  1.42709716E+01
  55   55   55     Pb   82  --   8.76575282E+01  7.26452277E+01 -1.05149257E-01  1.34941012E+01
  56   56   56     Pb   82  --   8.81575570E+01  8.05751035E+01  8.66686692E+00  1.35221235E+01
  57    --   --    ??   --  --   8.16319258E-02  7.85415313E-05  3.21081255E-04  7.76936867E-05
  58    --   --    ??   --  --   2.27763946E-01  1.92329138E-04  3.93641076E-02  1.87488483E-04
  59    --   --    ??   --  --   1.44888062E-01  7.84916922E-05  8.79853130E-03  8.10264241E-05
  60    --   --    ??   --  --   1.72628636E-01  8.05340447E-05 -1.52323220E-02  8.35626253E-05
------------------------------------------------------------------------------------------------
  Sum                            5.23440546E+03  1.09303779E+03  2.48855103E-12  5.02000003E+02
```

critic2 took 10.3 s, reading the grids included, with 16 threads (Intel(R) Xeon(R) Processor).

Then they were found with those settings in the hybrid HSE06, with no U.

```
       N       E                     dE             d eps       ncg     rms          rms(c)
DAV:   1    -0.320635890657E+03   -0.32064E+03   -0.12759E+01  3848   0.390E+01    0.443E+00
DAV:   2    -0.320720822654E+03   -0.84932E-01   -0.15070E+00  3904   0.636E+00    0.264E+00
DAV:   3    -0.320657939630E+03    0.62883E-01   -0.14983E-01  3936   0.294E+00    0.184E+00
DAV:   4    -0.320631095952E+03    0.26844E-01   -0.41332E-02  2784   0.169E+00    0.131E+00
DAV:   5    -0.320620522641E+03    0.10573E-01   -0.16755E-02  2176   0.102E+00    0.951E-01
DAV:   6    -0.320616461405E+03    0.40612E-02   -0.89666E-03  2088   0.638E-01    0.702E-01
DAV:   7    -0.320614750154E+03    0.17113E-02   -0.31358E-03  1544   0.391E-01    0.521E-01
DAV:   8    -0.320613952418E+03    0.79774E-03   -0.13607E-03  1216   0.270E-01    0.390E-01
DAV:   9    -0.320613583440E+03    0.36898E-03   -0.98118E-04  1160   0.219E-01    0.291E-01
DAV:  10    -0.320613412743E+03    0.17070E-03   -0.75676E-04  1152   0.189E-01    0.219E-01
DAV:  11    -0.320613346794E+03    0.65949E-04   -0.65431E-04  1152   0.161E-01    0.165E-01
DAV:  12    -0.320613324675E+03    0.22119E-04   -0.48504E-04  1152   0.149E-01    0.127E-01
DAV:  13    -0.320613319286E+03    0.53898E-05   -0.37021E-04  1152   0.129E-01    0.971E-02
DAV:  14    -0.320613322211E+03   -0.29255E-05   -0.27467E-04  1152   0.111E-01
   1 F= -.32061332E+03 E0= -.32061332E+03  d E =-.637464E-93  mag=     2.0000
```

```
* Integrated atomic properties
# Integrable properties 1 to 4
# Id   cp   ncp   Name  Z   mult     Volume            Pop             Lap          electrons
  1    1    1      F    9   --   8.06044274E+01  9.54670337E+00 -2.60228038E-02  7.62783085E+00
  2    2    2      F    9   --   9.79350385E+01  9.60778970E+00  1.18501033E-03  7.70896093E+00
  3    3    3      F    9   --   8.85554117E+01  9.61190156E+00 -8.13830380E-01  7.59766094E+00
  4    4    4      F    9   --   1.03588484E+02  9.91777355E+00 -4.01800699E-02  7.70445301E+00
  5    5    5      F    9   --   9.38365927E+01  9.57247019E+00 -6.23999194E+00  7.64551983E+00
  6    6    6      F    9   --   1.01512505E+02  9.58186001E+00 -1.07921803E+00  7.67039259E+00
  7    7    7      F    9   --   8.86637473E+01  9.55785652E+00 -5.75248571E-01  7.59584772E+00
  8    8    8      F    9   --   1.04209594E+02  9.66193456E+00 -1.61170815E+00  7.73345858E+00
  9    9    9      F    9   --   9.98854744E+01  9.67109615E+00  1.30336832E+00  7.65753128E+00
  10   10   10     F    9   --   1.04361311E+02  9.42171158E+00  1.86440319E-01  7.44979004E+00
  11   11   11     F    9   --   9.18176316E+01  9.90902894E+00  1.53970164E+00  7.71334450E+00
  12   12   12     F    9   --   1.10456591E+02  9.69597626E+00 -4.22357361E+00  7.72391268E+00
  13   13   13     F    9   --   1.06151926E+02  9.46492330E+00 -1.88895227E+00  7.52158550E+00
  14   14   14     F    9   --   9.79193755E+01  9.47320784E+00 -2.66367006E-01  7.55024432E+00
  15   15   15     F    9   --   9.67820263E+01  1.01953039E+01 -3.69922027E+00  7.71803464E+00
  16   16   16     F    9   --   9.71760732E+01  9.61714613E+00  7.51481769E-01  7.63844152E+00
  17   17   17     F    9   --   1.00464342E+02  9.70105868E+00 -4.24794456E-01  7.70843278E+00
  18   18   18     F    9   --   8.41841150E+01  9.69760377E+00 -3.11281104E+00  7.72232354E+00
  19   19   19     F    9   --   8.48551751E+01  9.62922908E+00  7.28788773E-02  7.74965556E+00
  20   20   20     F    9   --   7.99114755E+01  9.56955646E+00  6.34325147E-02  7.68931487E+00
  21   21   21     F    9   --   1.01967048E+02  9.73581336E+00  1.30608822E+00  7.66250026E+00
  22   22   22     F    9   --   9.52778263E+01  9.70338507E+00  2.21244841E+00  7.75382967E+00
  23   23   23     F    9   --   9.97038244E+01  9.57442491E+00  4.80331340E+00  7.66396177E+00
  24   24   24     F    9   --   9.23576104E+01  9.67787748E+00 -2.84546145E-01  7.72213383E+00
  25   25   25     F    9   --   9.65262776E+01  9.59362912E+00  4.01888520E-01  7.51959714E+00
  26   26   26     F    9   --   1.06021774E+02  9.40662286E+00  7.44138959E-02  7.50674680E+00
  27   27   27     F    9   --   9.69911650E+01  9.29489474E+00 -9.54454753E-02  7.43918722E+00
  28   28   28     F    9   --   1.24226500E+02  9.54874522E+00 -1.87130598E-01  7.56424791E+00
  29   29   29     F    9   --   9.12466252E+01  9.72961487E+00 -1.33871454E-01  7.70127037E+00
  30   30   30     F    9   --   8.99036892E+01  9.52391519E+00 -1.14688128E+00  7.62562041E+00
  31   31   31     F    9   --   8.79562873E+01  9.75373575E+00  4.36711223E-01  7.72693068E+00
  32   32   32     F    9   --   1.03841314E+02  9.54367471E+00  4.88136502E-01  7.62757447E+00
  33   33   33     F    9   --   1.09226198E+02  9.61153596E+00  5.05971597E-01  7.54071099E+00
  34   34   34     F    9   --   1.10523112E+02  9.69852677E+00 -2.97327888E-02  7.67690498E+00
  35   35   35     F    9   --   9.70426670E+01  9.59951211E+00  4.07263894E+00  7.71508057E+00
  36   36   36     F    9   --   9.85921608E+01  9.71242265E+00 -1.97562563E+00  7.67790692E+00
  37   37   37     F    9   --   9.23050109E+01  9.61692697E+00  5.27773096E-01  7.64859389E+00
  38   38   38     F    9   --   9.88171021E+01  9.70233514E+00 -1.89360612E-01  7.61282114E+00
  39   39   39     F    9   --   1.01309366E+02  9.57252401E+00  2.83226024E-01  7.60429611E+00
  40   40   40     F    9   --   9.49343037E+01  9.69346631E+00 -1.04516590E+00  7.70958717E+00
  41   41   41     F    9   --   9.85994118E+01  9.55468355E+00  6.25697025E-02  7.57863552E+00
  42   42   42     F    9   --   1.02686584E+02  9.53226565E+00  1.39209304E+00  7.51091087E+00
  43   43   43     F    9   --   8.48880771E+01  9.47222373E+00  9.52002928E-01  7.63070487E+00
  44   44   44     F    9   --   1.02137152E+02  9.63437110E+00 -3.11920778E-02  7.68119983E+00
  45   45   45     Ge   32  --   3.72708685E+01  2.79939113E+01 -4.89290480E-01  1.11950886E+01
  46   46   46     Ge   32  --   3.71446663E+01  3.49610768E+01  2.47034714E+00  1.11844653E+01
  47   47   47     Ge   32  --   4.46162596E+01  2.80935400E+01 -1.39023512E+00  1.12216463E+01
  48   48   48     Ru   44  --   6.90973895E+01  4.02694495E+01  5.56841430E-01  1.37104939E+01
  49   49   49     Ru   44  --   6.43890504E+01  3.94162681E+01  1.39732382E-01  1.34458670E+01
  50   50   50     Ru   44  --   6.34730366E+01  3.95423409E+01 -2.10706227E-01  1.34139223E+01
  51   51   51     Hg   80  --   1.20516560E+02  7.28727957E+01 -1.66431662E+00  1.84891939E+01
  52   52   52     Hg   80  --   1.11549116E+02  7.17466503E+01  1.35257064E+00  1.84656965E+01
  53   53   53     Pb   82  --   9.04613331E+01  8.29339833E+01 -1.04365210E+00  1.34993088E+01
  54   54   54     Pb   82  --   1.33778295E+02  7.85042680E+01  2.74527206E-01  1.42383743E+01
  55   55   55     Pb   82  --   8.54835051E+01  7.25927034E+01 -1.34779136E-01  1.34418151E+01
  56   56   56     Pb   82  --   8.59566256E+01  8.05192809E+01  7.81856341E+00  1.34659659E+01
  57    --   --    ??   --  --   2.17502079E-01  1.72527319E-04  3.81181814E-02  1.73477642E-04
  58    --   --    ??   --  --   1.79730731E-01  1.55226422E-04 -3.52269279E-02  1.56838817E-04
  59    --   --    ??   --  --   1.45801830E-01  7.14863847E-05  9.45671159E-03  7.24987180E-05
  60    --   --    ??   --  --   1.73319959E-01  7.16019316E-05 -8.84386983E-03  7.26383246E-05
------------------------------------------------------------------------------------------------
  Sum                            5.23440546E+03  1.09303800E+03  1.43858363E-12  5.02000003E+02
```

The error bar is the root of the sum of the squares of the two changes in each element's mean. It covers the settings and the choice between these two functionals, and not the choice of how to divide space.

| Element | First run (e) | Lighter settings (e) | HSE06 (e) | ± |
| --- | --- | --- | --- | --- |
| Hg | +1.478 | +1.479 | +1.523 | 0.044 |
| Ge | +2.781 | +2.778 | +2.800 | 0.022 |
| Ru | +2.462 | +2.455 | +2.477 | 0.023 |
| Pb | +2.284 | +2.285 | +2.339 | 0.053 |
| F | -0.632 | -0.632 | -0.642 | 0.010 |

Hirshfeld's rule divides space otherwise. It shares the density at each point among the atoms in proportion to their free, neutral densities, and usually gives smaller charges. Here it was applied to the smooth valence density of the first run.

```
* Integrated atomic properties
# Integrable properties 1 to 4
# Id   cp   ncp   Name  Z   mult     Volume            Pop             Lap          electrons
  1    1    1      F    9   --   6.18045929E+01  9.19294829E+00 -1.84705823E+00  7.18587216E+00
  2    2    2      F    9   --   6.90145787E+01  9.13190794E+00 -2.04389008E+00  7.18665277E+00
  3    3    3      F    9   --   6.72092146E+01  9.14597246E+00 -1.61133155E+00  7.21129164E+00
  4    4    4      F    9   --   7.52967196E+01  9.30057207E+00 -1.85665271E+00  7.21094795E+00
  5    5    5      F    9   --   6.81919135E+01  9.17343265E+00 -1.72692993E+00  7.21496200E+00
  6    6    6      F    9   --   7.20323437E+01  9.17255867E+00 -1.72735207E+00  7.23754735E+00
  7    7    7      F    9   --   6.70946127E+01  9.13972004E+00 -1.78443257E+00  7.16248711E+00
  8    8    8      F    9   --   7.29414991E+01  9.22507216E+00 -1.92694915E+00  7.22807103E+00
  9    9    9      F    9   --   7.15900057E+01  9.25427476E+00 -1.69144777E+00  7.23315876E+00
  10   10   10     F    9   --   8.49133839E+01  9.43710368E+00 -1.26798323E+00  7.14241891E+00
  11   11   11     F    9   --   6.79633055E+01  9.15106704E+00 -1.82723246E+00  7.22439055E+00
  12   12   12     F    9   --   7.68221531E+01  9.26709426E+00 -1.88283280E+00  7.22822434E+00
  13   13   13     F    9   --   8.23591013E+01  9.16798015E+00 -1.33703480E+00  7.19416005E+00
  14   14   14     F    9   --   7.66874931E+01  9.14860853E+00 -1.43957979E+00  7.19621279E+00
  15   15   15     F    9   --   6.80919659E+01  9.12976193E+00 -2.08439473E+00  7.17833167E+00
  16   16   16     F    9   --   7.04144786E+01  9.37072513E+00 -1.69779805E+00  7.21659291E+00
  17   17   17     F    9   --   7.44819300E+01  9.14652461E+00 -1.68834944E+00  7.23240625E+00
  18   18   18     F    9   --   6.23791715E+01  9.16042309E+00 -1.89930497E+00  7.22501794E+00
  19   19   19     F    9   --   5.95386938E+01  9.16139790E+00 -2.19862400E+00  7.19377856E+00
  20   20   20     F    9   --   5.97502515E+01  9.10489174E+00 -2.07363074E+00  7.17645682E+00
  21   21   21     F    9   --   7.21834219E+01  9.35102022E+00 -1.75344875E+00  7.22576210E+00
  22   22   22     F    9   --   6.62103043E+01  9.17357077E+00 -2.03402942E+00  7.23364605E+00
  23   23   23     F    9   --   7.10523922E+01  9.26442088E+00 -1.82329357E+00  7.21169777E+00
  24   24   24     F    9   --   6.40137485E+01  9.13138994E+00 -2.10103533E+00  7.18158792E+00
  25   25   25     F    9   --   7.57578960E+01  9.17149267E+00 -1.36954450E+00  7.18042954E+00
  26   26   26     F    9   --   8.29713843E+01  9.13533403E+00 -1.29788146E+00  7.19006184E+00
  27   27   27     F    9   --   7.90962999E+01  9.11007186E+00 -1.24384953E+00  7.13951634E+00
  28   28   28     F    9   --   9.22848013E+01  9.21894749E+00 -1.38214765E+00  7.20093689E+00
  29   29   29     F    9   --   6.44833942E+01  9.22313022E+00 -1.90674104E+00  7.23242515E+00
  30   30   30     F    9   --   6.77659045E+01  9.20410324E+00 -1.66868767E+00  7.21457350E+00
  31   31   31     F    9   --   6.21977127E+01  9.14737711E+00 -2.15799480E+00  7.19100284E+00
  32   32   32     F    9   --   7.50628627E+01  9.38165105E+00 -1.68037725E+00  7.20751844E+00
  33   33   33     F    9   --   8.41096598E+01  9.16190286E+00 -1.36337043E+00  7.20960186E+00
  34   34   34     F    9   --   8.10113570E+01  9.22010137E+00 -1.64725773E+00  7.20822274E+00
  35   35   35     F    9   --   6.86960362E+01  9.12505969E+00 -2.10642750E+00  7.17963370E+00
  36   36   36     F    9   --   6.85283551E+01  9.38155223E+00 -1.78113860E+00  7.23080355E+00
  37   37   37     F    9   --   6.65923472E+01  9.15156916E+00 -1.84845914E+00  7.19976666E+00
  38   38   38     F    9   --   7.23104141E+01  9.13526414E+00 -1.65092851E+00  7.19572402E+00
  39   39   39     F    9   --   7.47485718E+01  9.19082071E+00 -1.62907989E+00  7.21109082E+00
  40   40   40     F    9   --   6.80278079E+01  9.17493624E+00 -1.93309338E+00  7.20376604E+00
  41   41   41     F    9   --   7.48049179E+01  9.19266971E+00 -1.60359597E+00  7.18456144E+00
  42   42   42     F    9   --   7.88564493E+01  9.11885498E+00 -1.37376955E+00  7.17699969E+00
  43   43   43     F    9   --   6.43276689E+01  9.15951085E+00 -1.82997963E+00  7.19018536E+00
  44   44   44     F    9   --   7.55796719E+01  9.23328575E+00 -1.65510986E+00  7.21088491E+00
  45   45   45     Ge   32  --   1.34737565E+02  4.05897875E+01  7.83457092E+00  1.33459915E+01
  46   46   46     Ge   32  --   1.40478021E+02  3.06750766E+01  8.01161219E+00  1.33415771E+01
  47   47   47     Ge   32  --   1.62050853E+02  2.97761980E+01  7.42584842E+00  1.32652174E+01
  48   48   48     Ru   44  --   1.49765519E+02  4.24095651E+01  6.41437345E+00  1.52635226E+01
  49   49   49     Ru   44  --   1.55527660E+02  4.15128262E+01  6.82148459E+00  1.51214556E+01
  50   50   50     Ru   44  --   1.65339450E+02  4.14754719E+01  6.89292866E+00  1.51276557E+01
  51   51   51     Hg   80  --   1.76081651E+02  7.27254438E+01  3.29796863E+00  1.92786497E+01
  52   52   52     Hg   80  --   1.67472937E+02  7.41757229E+01  3.52131541E+00  1.92941553E+01
  53   53   53     Pb   82  --   2.05854843E+02  7.51688263E+01  6.96538390E+00  1.52495280E+01
  54   54   54     Pb   82  --   2.22689054E+02  7.70657405E+01  4.93932552E+00  1.53492002E+01
  55   55   55     Pb   82  --   2.01051646E+02  7.90990815E+01  7.24339349E+00  1.52274859E+01
  56   56   56     Pb   82  --   1.94105476E+02  7.51846011E+01  7.08584506E+00  1.52461826E+01
------------------------------------------------------------------------------------------------
  Sum                            5.23440546E+03  1.08459842E+03 -6.43840536E-11  5.02000002E+02
```

critic2 took 16.4 s, reading the grids included, with 16 threads (Intel(R) Xeon(R) Processor @ 2.80GHz).

| Element | Valence | Mean N | Hirshfeld charge (e) | Bader charge (e) |
| --- | --- | --- | --- | --- |
| Hg | 20 | 19.286 | +0.714 | +1.478 |
| Ge | 14 | 13.318 | +0.682 | +2.781 |
| Ru | 16 | 15.171 | +0.829 | +2.462 |
| Pb | 16 | 15.268 | +0.732 | +2.284 |
| F | 7 | 7.202 | -0.202 | -0.632 |

The nominal charges are oxidation states that were assumed with the composition, and not calculated, so they need not be this structure's. Against them the mean Bader charges are Hg +1.48 for +2 (74%), Ge +2.78 for +4 (70%), Ru +2.46 for +4 (62%), Pb +2.28 for +4 (57%) and F -0.63 for -1 (63%).

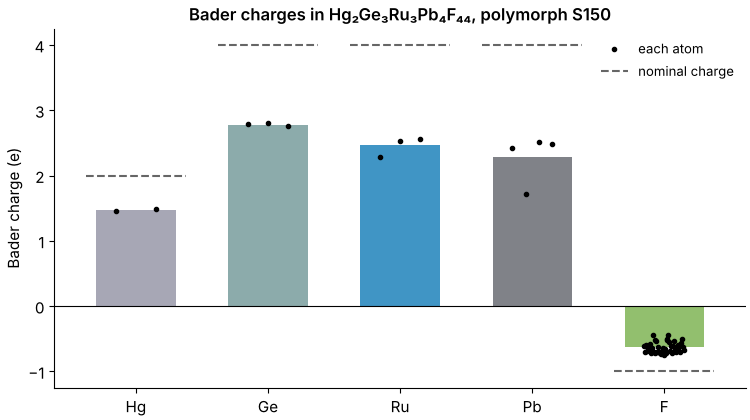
The Bader charge of each atom (dots) and each element's mean (bars), with the assumed nominal charges (dashed).

Neighbours are pairs with no third atom in the sphere that they span, and within 1.2 times either atom's nearest distance, with each distance scaled by the two covalent radii. A contact with under a fifth of the density of the densest one between the same elements is left out, as is one whose line dips twice. Along each pair's straight line the density of all electrons was interpolated, and its least value found. That lies close to the bond critical point of an unbent bond. It is low where closed shells touch, and higher where electrons are shared. Its place divides the distance into two radii.

| Pair | Distance (Å) | In the cell | Least density (e/Å³) | First radius (Å) | Second radius (Å) |
| --- | --- | --- | --- | --- | --- |
| Ru2–F27 | 1.800 | 1 | 1.251 | 0.95 | 0.85 |
| Ru2–F10 | 1.808 | 1 | 1.222 | 0.96 | 0.85 |
| Ru1–F25 | 1.817 | 1 | 1.165 | 0.94 | 0.87 |
| Ru3–F42 | 1.825 | 1 | 1.161 | 0.97 | 0.86 |
| Ru3–F26 | 1.834 | 1 | 1.133 | 0.97 | 0.86 |
| Ru2–F13 | 1.842 | 1 | 1.107 | 0.98 | 0.87 |
| Ru3–F33 | 1.853 | 1 | 1.066 | 0.96 | 0.89 |
| Ru2–F14 | 1.867 | 1 | 1.033 | 0.99 | 0.88 |
| Ru1–F41 | 1.884 | 1 | 0.945 | 0.98 | 0.90 |
| Ru3–F3 | 1.885 | 1 | 0.966 | 0.98 | 0.90 |
| Ru3–F39 | 1.886 | 1 | 0.970 | 0.98 | 0.91 |
| Ru1–F30 | 1.892 | 1 | 0.919 | 0.98 | 0.91 |
| Ru1–F7 | 1.918 | 1 | 0.835 | 1.00 | 0.92 |
| Ru1–F43 | 1.949 | 1 | 0.752 | 1.01 | 0.94 |
| Ru3–F37 | 1.949 | 1 | 0.784 | 1.01 | 0.94 |
| Ru2–F1 | 1.984 | 1 | 0.710 | 1.03 | 0.95 |
| Ru2–F20 | 1.989 | 1 | 0.689 | 1.03 | 0.95 |
| Ru1–F1 | 2.003 | 1 | 0.631 | 1.02 | 0.98 |
| Ge3–F34 | 1.697 | 1 | 1.135 | 0.81 | 0.88 |
| Ge3–F44 | 1.702 | 1 | 1.123 | 0.82 | 0.89 |
| Ge1–F17 | 1.741 | 1 | 1.025 | 0.84 | 0.91 |
| Ge1–F11 | 1.760 | 1 | 0.964 | 0.84 | 0.92 |
| Ge3–F24 | 1.760 | 1 | 0.942 | 0.84 | 0.92 |
| Ge2–F8 | 1.778 | 1 | 0.924 | 0.85 | 0.92 |
| Ge2–F18 | 1.780 | 1 | 0.915 | 0.85 | 0.93 |
| Ge2–F22 | 1.790 | 1 | 0.890 | 0.86 | 0.93 |
| Ge2–F12 | 1.799 | 1 | 0.869 | 0.86 | 0.94 |
| Ge3–F40 | 1.803 | 1 | 0.852 | 0.87 | 0.94 |
| Ge1–F4 | 1.806 | 1 | 0.866 | 0.87 | 0.94 |
| Ge1–F15 | 1.817 | 1 | 0.829 | 0.87 | 0.94 |
| Ge1–F19 | 1.837 | 1 | 0.792 | 0.88 | 0.96 |
| Ge3–F35 | 1.843 | 1 | 0.767 | 0.88 | 0.96 |
| Ge2–F31 | 1.849 | 1 | 0.739 | 0.89 | 0.96 |
| Ge2–F2 | 1.856 | 1 | 0.744 | 0.89 | 0.97 |
| Ge1–F20 | 1.891 | 1 | 0.661 | 0.91 | 0.98 |
| Pb3–F28 | 1.971 | 1 | 0.904 | 1.06 | 0.91 |
| Pb3–F38 | 2.021 | 1 | 0.794 | 1.09 | 0.93 |
| Pb4–F32 | 2.026 | 1 | 0.786 | 1.09 | 0.93 |
| Pb4–F5 | 2.047 | 1 | 0.738 | 1.11 | 0.94 |
| Pb1–F21 | 2.050 | 1 | 0.732 | 1.11 | 0.94 |
| Pb4–F23 | 2.052 | 1 | 0.735 | 1.11 | 0.94 |
| Pb4–F36 | 2.079 | 1 | 0.681 | 1.12 | 0.96 |
| Pb3–F29 | 2.083 | 1 | 0.670 | 1.12 | 0.96 |
| Pb1–F9 | 2.091 | 1 | 0.659 | 1.13 | 0.96 |
| Pb1–F6 | 2.099 | 1 | 0.645 | 1.13 | 0.97 |
| Pb1–F16 | 2.102 | 1 | 0.635 | 1.14 | 0.97 |
| Pb3–F31 | 2.178 | 1 | 0.505 | 1.18 | 1.00 |
| Pb4–F35 | 2.208 | 1 | 0.474 | 1.19 | 1.02 |
| Pb3–F43 | 2.213 | 1 | 0.475 | 1.20 | 1.02 |
| Pb1–F7 | 2.240 | 1 | 0.465 | 1.21 | 1.03 |
| Pb3–F37 | 2.253 | 1 | 0.419 | 1.22 | 1.04 |
| Pb1–F2 | 2.268 | 1 | 0.423 | 1.22 | 1.04 |
| Pb4–F15 | 2.308 | 1 | 0.384 | 1.22 | 1.08 |
| Pb3–F24 | 2.372 | 1 | 0.300 | 1.28 | 1.09 |
| Pb2–F29 | 2.392 | 1 | 0.310 | 1.29 | 1.10 |
| Pb2–F23 | 2.453 | 1 | 0.278 | 1.32 | 1.13 |
| Pb4–F19 | 2.469 | 1 | 0.258 | 1.31 | 1.16 |
| Pb2–F22 | 2.523 | 1 | 0.225 | 1.39 | 1.14 |
| Pb2–F21 | 2.555 | 1 | 0.220 | 1.38 | 1.18 |
| Pb2–F19 | 2.583 | 1 | 0.195 | 1.39 | 1.19 |
| Hg1–F16 | 2.199 | 1 | 0.465 | 1.19 | 1.01 |
| Hg1–F40 | 2.241 | 1 | 0.420 | 1.21 | 1.03 |
| Hg2–F6 | 2.281 | 1 | 0.384 | 1.23 | 1.05 |
| Hg1–F4 | 2.312 | 1 | 0.368 | 1.25 | 1.06 |
| Hg1–F9 | 2.320 | 1 | 0.351 | 1.25 | 1.07 |
| Hg2–F5 | 2.331 | 1 | 0.338 | 1.26 | 1.07 |
| Hg1–F30 | 2.342 | 1 | 0.330 | 1.26 | 1.08 |
| Hg2–F18 | 2.365 | 1 | 0.310 | 1.28 | 1.09 |
| Hg2–F12 | 2.371 | 1 | 0.307 | 1.28 | 1.09 |
| Hg2–F36 | 2.396 | 1 | 0.289 | 1.29 | 1.10 |
| Hg2–F38 | 2.416 | 1 | 0.276 | 1.30 | 1.11 |
| Hg2–F3 | 2.445 | 1 | 0.255 | 1.32 | 1.12 |
| Hg2–F11 | 2.453 | 1 | 0.250 | 1.32 | 1.13 |

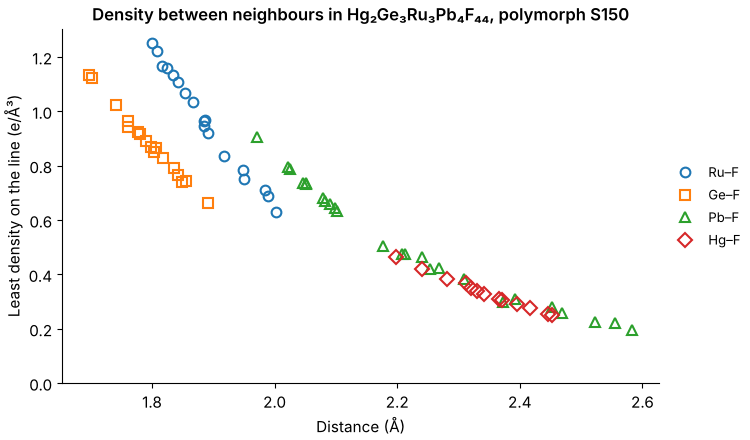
The least electron density on the straight line between each pair of neighbours, against their distance.

This is the density in e/Å³ along the densest contact of each pair of elements, against the share of the way from the first atom to the second.

| Share | Ru–F, 1.80 Å | Ge–F, 1.70 Å | Pb–F, 1.97 Å | Hg–F, 2.20 Å |
| --- | --- | --- | --- | --- |
| 0.15 | 56.1 | 66.9 | 80.8 | 52 |
| 0.20 | 15.7 | 33.6 | 27.4 | 19 |
| 0.25 | 9.36 | 14.5 | 14.8 | 10 |
| 0.30 | 6.3 | 6.16 | 7.92 | 5.13 |
| 0.35 | 3.94 | 2.85 | 4.11 | 2.58 |
| 0.40 | 2.43 | 1.6 | 2.21 | 1.35 |
| 0.45 | 1.62 | 1.19 | 1.34 | 0.769 |
| 0.50 | 1.29 | 1.15 | 0.977 | 0.522 |
| 0.55 | 1.28 | 1.35 | 0.908 | 0.466 |
| 0.60 | 1.54 | 1.76 | 1.06 | 0.563 |
| 0.65 | 2.08 | 2.42 | 1.46 | 0.849 |
| 0.70 | 3.03 | 3.48 | 2.19 | 1.44 |
| 0.75 | 4.54 | 5.1 | 3.48 | 2.55 |
| 0.80 | 6.8 | 7.36 | 5.54 | 4.57 |
| 0.85 | 9.74 | 10.3 | 8.44 | 7.79 |

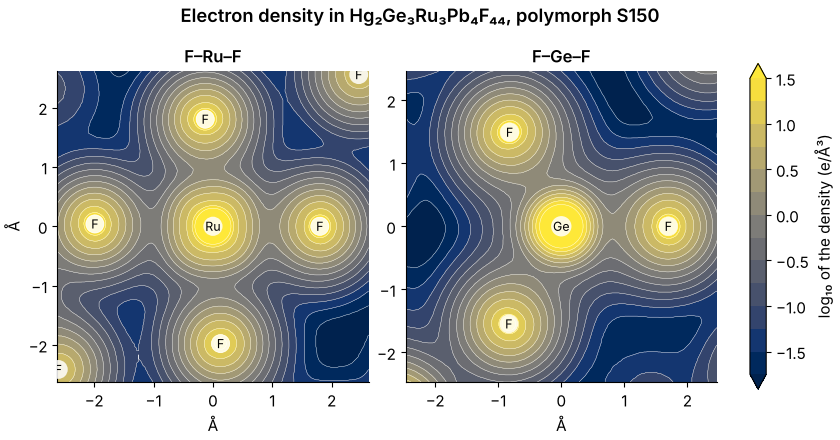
The density of all electrons in planes through F–Ru–F and F–Ge–F, with contours a quarter of a decade apart. Atoms within 0.35 Å of a plane are labelled.

The electron localisation function, ELF, is near 1 where electrons pair, 0.5 in a uniform gas, and near 0 between closed shells. It was found from the smooth valence orbitals, as the mean of the two spins', on a grid of 48×50×80 points, so it is only qualitative near a nucleus, and means nothing inside the cores. These are its values along the same lines.

| Share | Ru–F | Ge–F | Pb–F | Hg–F |
| --- | --- | --- | --- | --- |
| 0.25 | 0.66 | 0.02 | 0.24 | 0.59 |
| 0.30 | 0.64 | 0.07 | 0.15 | 0.55 |
| 0.35 | 0.55 | 0.13 | 0.18 | 0.46 |
| 0.40 | 0.41 | 0.21 | 0.26 | 0.34 |
| 0.45 | 0.28 | 0.29 | 0.33 | 0.21 |
| 0.50 | 0.24 | 0.41 | 0.34 | 0.12 |
| 0.55 | 0.35 | 0.58 | 0.36 | 0.12 |
| 0.60 | 0.56 | 0.72 | 0.48 | 0.27 |
| 0.65 | 0.72 | 0.78 | 0.64 | 0.55 |
| 0.70 | 0.77 | 0.77 | 0.73 | 0.74 |
| 0.75 | 0.75 | 0.73 | 0.74 | 0.79 |

| Pair | Mean ELF where the density is least |
| --- | --- |
| Ru–F | 0.21 |
| Ge–F | 0.30 |
| Pb–F | 0.19 |
| Hg–F | 0.08 |

Its maxima above 0.6 that lie over 0.45 Å from every nucleus mark bonding pairs, lone pairs, or the closed outer shell of an anion or a cation. One this close to a heavy atom can lie inside its core. In a void with almost no density the function is unreliable. Those over 0.5 Å beyond the nearest atom's covalent radius aren't listed. This is the highest beside each site.

| Nearest site | ELF | Fractional position | Distance (Å) | Next nearest | Its distance (Å) |
| --- | --- | --- | --- | --- | --- |
| F38 | 0.87 | 0.312 0.820 0.638 | 0.55 | Pb3 | 2.25 |
| F7 | 0.87 | 0.229 0.740 0.150 | 0.54 | Ru1 | 2.18 |
| F43 | 0.87 | 0.354 0.860 0.812 | 0.55 | Ru1 | 2.14 |
| F1 | 0.87 | 0.542 0.560 0.950 | 0.56 | Ru2 | 2.21 |
| F28 | 0.86 | 0.729 0.460 0.762 | 0.57 | Pb3 | 2.17 |
| F2 | 0.86 | 0.833 0.820 0.225 | 0.57 | Ge2 | 2.14 |
| F4 | 0.86 | 0.542 0.180 0.262 | 0.54 | Ge1 | 2.02 |
| F44 | 0.86 | 0.396 0.100 0.750 | 0.56 | Ge3 | 1.98 |
| F16 | 0.86 | 0.812 0.980 0.088 | 0.54 | Pb1 | 2.27 |
| F41 | 0.86 | 0.062 0.960 0.962 | 0.54 | Ru1 | 2.18 |
| F15 | 0.86 | 0.146 0.440 0.362 | 0.57 | Ge1 | 2.05 |
| F32 | 0.86 | 0.479 0.160 0.600 | 0.55 | Pb4 | 2.23 |
| F35 | 0.86 | 0.125 0.320 0.725 | 0.56 | Ge3 | 2.05 |
| F20 | 0.86 | 0.667 0.380 0.188 | 0.57 | Ge1 | 2.10 |
| F9 | 0.86 | 0.208 0.180 0.075 | 0.54 | Pb1 | 2.32 |
| F40 | 0.86 | 0.500 0.320 0.912 | 0.53 | Ge3 | 2.05 |
| F34 | 0.86 | 0.125 0.300 0.950 | 0.55 | Ge3 | 1.91 |
| F5 | 0.86 | 0.333 0.560 0.550 | 0.55 | F29 | 2.08 |
| F6 | 0.86 | 0.208 0.020 0.300 | 0.55 | Pb1 | 2.28 |
| F24 | 0.86 | 0.396 0.520 0.812 | 0.56 | Ge3 | 1.98 |
| F18 | 0.86 | 0.042 0.640 0.425 | 0.54 | Ge2 | 2.02 |
| F11 | 0.86 | 0.292 0.660 0.288 | 0.56 | Ge1 | 2.00 |
| F21 | 0.86 | 0.833 0.260 0.238 | 0.55 | F20 | 2.11 |
| F12 | 0.86 | 0.562 0.820 0.338 | 0.55 | Ge2 | 2.05 |
| F17 | 0.86 | 0.250 0.420 0.162 | 0.55 | Ge1 | 1.95 |
| F37 | 0.86 | 0.646 0.900 0.762 | 0.57 | Ru3 | 2.11 |
| F31 | 0.86 | 0.792 0.760 0.550 | 0.53 | Ge2 | 1.97 |
| F8 | 0.86 | 0.729 0.560 0.362 | 0.55 | Ge2 | 2.01 |
| F23 | 0.86 | 0.958 0.420 0.600 | 0.54 | Pb4 | 2.24 |
| F27 | 0.86 | 0.917 0.600 0.925 | 0.54 | Ru2 | 2.04 |
| F42 | 0.86 | 0.146 0.020 0.750 | 0.56 | Ru3 | 2.10 |
| F10 | 0.86 | 0.979 0.540 0.112 | 0.54 | Ru2 | 2.09 |
| F30 | 0.86 | 0.542 0.900 0.950 | 0.56 | Ru1 | 2.13 |
| F14 | 0.86 | 0.833 0.300 0.012 | 0.55 | Ru2 | 2.08 |
| F3 | 0.86 | 0.958 0.920 0.562 | 0.54 | Ru3 | 2.15 |
| F19 | 0.86 | 0.500 0.440 0.400 | 0.57 | Ge1 | 1.98 |
| F29 | 0.86 | 0.521 0.460 0.588 | 0.56 | F5 | 2.15 |
| F13 | 0.86 | 0.625 0.740 0.162 | 0.55 | Ru2 | 2.09 |
| F39 | 0.86 | 0.708 0.180 0.688 | 0.54 | Ru3 | 2.17 |
| F36 | 0.86 | 0.188 0.080 0.538 | 0.57 | Pb4 | 2.21 |
| F26 | 0.86 | 0.083 0.740 0.750 | 0.57 | Ru3 | 2.08 |
| F22 | 0.86 | 0.729 0.020 0.412 | 0.58 | Ge2 | 2.05 |
| F33 | 0.86 | 0.833 0.080 0.875 | 0.55 | Ru3 | 2.04 |
| F25 | 0.86 | 0.125 0.640 0.012 | 0.55 | Ru1 | 2.07 |
| Ru1 | 0.82 | 0.354 0.760 0.012 | 0.58 | F7 | 1.60 |
| Ru3 | 0.79 | 0.938 0.960 0.762 | 0.52 | F42 | 1.57 |
| Ru2 | 0.79 | 0.708 0.600 0.038 | 0.52 | F27 | 1.58 |
| Hg1 | 0.60 | 0.521 0.200 0.038 | 0.54 | F40 | 1.74 |

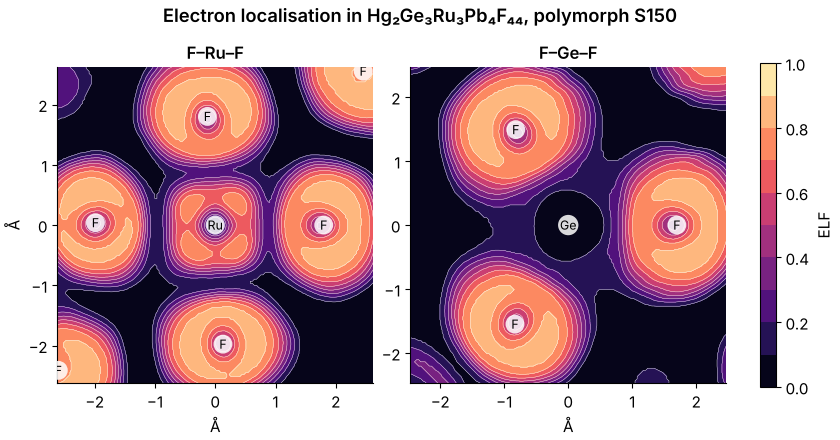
The electron localisation function of the valence electrons in planes through F–Ru–F and F–Ge–F. Atoms within 0.35 Å of a plane are labelled, and values inside their cores mean nothing. Any specks or ragged edges where the density is low are numerical noise.

VASP averages an electron's electrostatic energy in the smooth density over a small sphere round each nucleus. Between atoms of one element, a lower energy tends to bind the core electrons more tightly. It isn't a core level, which also feels exchange and correlation, and the true shape of the atom's own shells inside its sphere. So calculated core levels can split by more or less. These are VASP's values in eV, with the atoms in order of atomic number.

```
 average (electrostatic) potential at core
       1-122.5074       2-121.6412       3-121.4099       4-121.4705       5-121.1546
       6-120.8612       7-122.2993       8-120.8732       9-120.9130      10-121.9884
      11-121.1263      12-121.0649      13-121.7069      14-121.7153      15-121.9396
      16-121.2811      17-120.9664      18-120.8398      19-121.8943      20-122.5219
      21-120.8848      22-120.9411      23-121.0087      24-122.0557      25-121.4068
      26-121.2107      27-122.0597      28-120.8728      29-120.9228      30-121.6334
      31-121.6329      32-121.0791      33-121.2661      34-121.1310      35-121.7701
      36-121.1366      37-121.6991      38-121.4164      39-121.2389      40-121.5258
      41-121.6556      42-121.4794      43-121.7460      44-121.1110      45 -39.4612
      46 -39.0876      47 -39.4039      48-105.5300      49-107.2366      50-106.7887
      51 -99.0861      52 -98.6781      53 -60.5800      54 -59.6635      55 -60.6268
      56 -60.6060
```

| Site | Energy at the core (eV) | Below the element's mean (eV) | Madelung potential of the Bader charges (V) | Of the nominal charges (V) |
| --- | --- | --- | --- | --- |
| Hg1 | -99.086 | +0.20 | -13.82 | -22.32 |
| Hg2 | -98.678 | -0.20 | -14.68 | -18.68 |
| Ge1 | -39.461 | +0.14 | -26.87 | -36.89 |
| Ge2 | -39.088 | -0.23 | -28.09 | -36.85 |
| Ge3 | -39.404 | +0.09 | -27.39 | -42.08 |
| Ru1 | -105.530 | -0.99 | -21.41 | -39.96 |
| Ru2 | -107.237 | +0.72 | -23.41 | -42.17 |
| Ru3 | -106.789 | +0.27 | -24.77 | -41.87 |
| Pb1 | -60.580 | +0.21 | -20.93 | -33.78 |
| Pb2 | -59.663 | -0.71 | -14.85 | -25.66 |
| Pb3 | -60.627 | +0.26 | -22.36 | -35.19 |
| Pb4 | -60.606 | +0.24 | -21.51 | -30.83 |
| F1 | -122.507 | +1.07 | +10.04 | +13.11 |
| F2 | -121.641 | +0.21 | +10.33 | +15.97 |
| F3 | -121.410 | -0.02 | +7.66 | +13.07 |
| F4 | -121.471 | +0.04 | +10.05 | +15.44 |
| F5 | -121.155 | -0.28 | +7.64 | +14.23 |
| F6 | -120.861 | -0.57 | +7.66 | +14.15 |
| F7 | -122.299 | +0.87 | +9.06 | +14.60 |
| F8 | -120.873 | -0.56 | +9.58 | +17.92 |
| F9 | -120.913 | -0.52 | +7.53 | +10.46 |
| F10 | -121.988 | +0.56 | +5.35 | +8.04 |
| F11 | -121.126 | -0.31 | +9.94 | +15.33 |
| F12 | -121.065 | -0.37 | +9.65 | +15.65 |
| F13 | -121.707 | +0.27 | +6.94 | +9.65 |
| F14 | -121.715 | +0.28 | +6.65 | +7.52 |
| F15 | -121.940 | +0.51 | +11.21 | +19.89 |
| F16 | -121.281 | -0.15 | +7.21 | +9.30 |
| F17 | -120.966 | -0.47 | +9.59 | +12.42 |
| F18 | -120.840 | -0.59 | +9.68 | +16.19 |
| F19 | -121.894 | +0.46 | +11.50 | +21.55 |
| F20 | -122.522 | +1.09 | +11.73 | +16.88 |
| F21 | -120.885 | -0.55 | +7.50 | +15.75 |
| F22 | -120.941 | -0.49 | +10.57 | +19.75 |
| F23 | -121.009 | -0.42 | +7.67 | +16.85 |
| F24 | -122.056 | +0.62 | +10.95 | +14.36 |
| F25 | -121.407 | -0.03 | +5.78 | +7.60 |
| F26 | -121.211 | -0.22 | +5.67 | +6.75 |
| F27 | -122.060 | +0.63 | +5.47 | +5.77 |
| F28 | -120.873 | -0.56 | +5.60 | +8.18 |
| F29 | -120.923 | -0.51 | +8.30 | +17.34 |
| F30 | -121.633 | +0.20 | +8.12 | +10.25 |
| F31 | -121.633 | +0.20 | +10.93 | +18.38 |
| F32 | -121.079 | -0.35 | +7.12 | +16.05 |
| F33 | -121.266 | -0.17 | +6.07 | +6.48 |
| F34 | -121.131 | -0.30 | +8.51 | +8.46 |
| F35 | -121.770 | +0.34 | +10.32 | +14.57 |
| F36 | -121.137 | -0.30 | +8.10 | +15.75 |
| F37 | -121.699 | +0.27 | +8.63 | +12.05 |
| F38 | -121.416 | -0.02 | +6.98 | +11.70 |
| F39 | -121.239 | -0.19 | +7.39 | +13.76 |
| F40 | -121.526 | +0.09 | +9.54 | +10.28 |
| F41 | -121.656 | +0.22 | +7.61 | +10.49 |
| F42 | -121.479 | +0.05 | +6.27 | +9.33 |
| F43 | -121.746 | +0.31 | +8.34 | +11.64 |
| F44 | -121.111 | -0.32 | +8.88 | +11.22 |

The Madelung potentials are Ewald sums over point charges at the other nuclei. A higher one binds electrons more tightly, but it leaves out the atom's own charge and the shapes of its neighbours, so it need not follow small shifts. Their energy, E = ½ Σ qV, is -7.75 eV per atom with the Bader charges and -18.90 with the nominal ones.

## Inelastic neutron scattering of polymorph S150

The phonons here are calculated in the learned interatomic potential that was used for the structure search.

A neutron that creates a phonon loses that phonon's energy, so the scattering at each momentum transfer Q maps the spectrum. For one mode of angular frequency ω and eigenvector e, the strength is |Σ b·exp(−Q·U·Q/2)·(Q·e)/√m|²·(n + 1)·ħ/(2ω). Σ runs over the primitive cell's N atoms, b is the natural element's coherent scattering length in pymatgen's table, U the atom's mean square displacement, m its mass and n the mode's occupation. The dynamical matrix is taken at Q with the atoms' positions in its phases, so e already holds the phase factor through which the atoms interfere. S(Q, E) is the sum of the strengths in an energy bin, averaged over the directions of Q, and divided by N and by the bin's width. Modes under 0.1 THz are left out.

### Polymorph S150

The phonons are the learned potential's, from a supercell of 448 atoms. In each of 40 shells of Q, 0.25 1/Å thick, 100 vectors were drawn at random. The table gives S(Q, E) in thousandths of fm² per meV and atom, averaged over ranges of Q in 1/Å. Empty rows are skipped. Below the optical modes the scattering comes from few of the vectors, and is the least sure. Warming fills the low modes, but its thermal factor also weakens every one-phonon line, so the warm spectrum can lie under the cold one at high energies.

| Energy (meV) | 20 K, Q 0 to 2 | 20 K, Q 2 to 4 | 20 K, Q 4 to 6 | 20 K, Q 6 to 8 | 20 K, Q 8 to 10 | 300 K, Q 2 to 10 |
| --- | --- | --- | --- | --- | --- | --- |
| 0.0 to 2.6 | 6.0 | 80.7 | 167.1 | 332.5 | 411.8 | 859.4 |
| 2.6 to 5.3 | 7.9 | 83.4 | 214.8 | 350.4 | 491.1 | 588.7 |
| 5.3 to 7.9 | 6.1 | 67.5 | 171.9 | 284.4 | 384.0 | 326.2 |
| 7.9 to 10.6 | 5.0 | 59.2 | 147.1 | 241.3 | 329.6 | 211.1 |
| 10.6 to 13.2 | 3.8 | 41.2 | 103.1 | 173.3 | 231.8 | 121.2 |
| 13.2 to 15.8 | 2.4 | 28.5 | 70.4 | 116.6 | 154.5 | 68.8 |
| 15.8 to 18.5 | 2.7 | 27.9 | 69.9 | 118.8 | 158.0 | 60.4 |
| 18.5 to 21.1 | 2.5 | 27.1 | 67.2 | 114.9 | 155.6 | 54.9 |
| 21.1 to 23.8 | 2.4 | 22.3 | 54.6 | 91.7 | 123.6 | 40.0 |
| 23.8 to 26.4 | 2.1 | 16.9 | 40.9 | 69.3 | 95.4 | 28.5 |
| 26.4 to 29.0 | 2.7 | 18.6 | 45.5 | 77.7 | 105.4 | 28.2 |
| 29.0 to 31.7 | 2.9 | 15.7 | 39.7 | 68.1 | 92.7 | 22.9 |
| 31.7 to 34.3 | 2.9 | 14.4 | 35.9 | 62.3 | 87.3 | 21.2 |
| 34.3 to 37.0 | 2.1 | 10.7 | 25.6 | 45.4 | 60.5 | 14.0 |
| 37.0 to 39.6 | 2.2 | 10.8 | 26.5 | 47.9 | 63.9 | 14.5 |
| 39.6 to 42.2 | 1.3 | 6.0 | 15.8 | 28.9 | 38.5 | 9.0 |
| 42.2 to 44.9 | 1.1 | 5.0 | 12.8 | 23.5 | 34.6 | 7.9 |
| 44.9 to 47.5 | 0.9 | 5.3 | 13.8 | 24.6 | 34.5 | 8.5 |
| 47.5 to 50.2 | 0.5 | 2.4 | 6.5 | 12.0 | 16.5 | 3.8 |
| 52.8 to 55.4 | 0.2 | 2.4 | 6.6 | 10.6 | 15.5 | 3.9 |
| 55.4 to 58.1 | 0.2 | 1.4 | 3.7 | 6.5 | 9.5 | 2.4 |
| 58.1 to 60.7 | 0.3 | 3.3 | 8.6 | 14.0 | 20.0 | 4.7 |
| 60.7 to 63.4 | 0.5 | 4.4 | 11.0 | 19.0 | 27.1 | 6.5 |
| 63.4 to 66.0 | 0.3 | 2.0 | 5.4 | 9.1 | 13.9 | 3.2 |
| 66.0 to 68.6 | 0.7 | 4.3 | 11.5 | 18.8 | 28.9 | 6.6 |
| 68.6 to 71.3 | 0.5 | 2.8 | 7.1 | 11.6 | 17.8 | 4.0 |
| 71.3 to 73.9 | 0.8 | 3.3 | 8.6 | 15.0 | 21.4 | 5.0 |
| 73.9 to 76.6 | 0.4 | 1.7 | 4.2 | 7.1 | 11.2 | 2.3 |
| 76.6 to 79.2 | 0.6 | 2.1 | 5.1 | 9.5 | 14.7 | 3.0 |
| 79.2 to 81.8 | 0.3 | 1.5 | 3.8 | 6.2 | 9.8 | 2.0 |
| 81.8 to 84.5 | 0.7 | 2.6 | 6.3 | 11.6 | 17.1 | 3.7 |
| 84.5 to 87.1 | 0.4 | 1.8 | 4.7 | 7.6 | 12.0 | 2.3 |
| 87.1 to 89.8 | 0.5 | 2.9 | 7.0 | 12.0 | 18.1 | 3.2 |
| 89.8 to 92.4 | 0.2 | 1.4 | 3.1 | 5.1 | 8.2 | 1.5 |
| 92.4 to 95.0 | 0.3 | 1.4 | 3.2 | 6.1 | 8.4 | 1.6 |
| 100.3 to 103.0 | 0.1 | 0.8 | 1.3 | 3.0 | 3.5 | 0.8 |

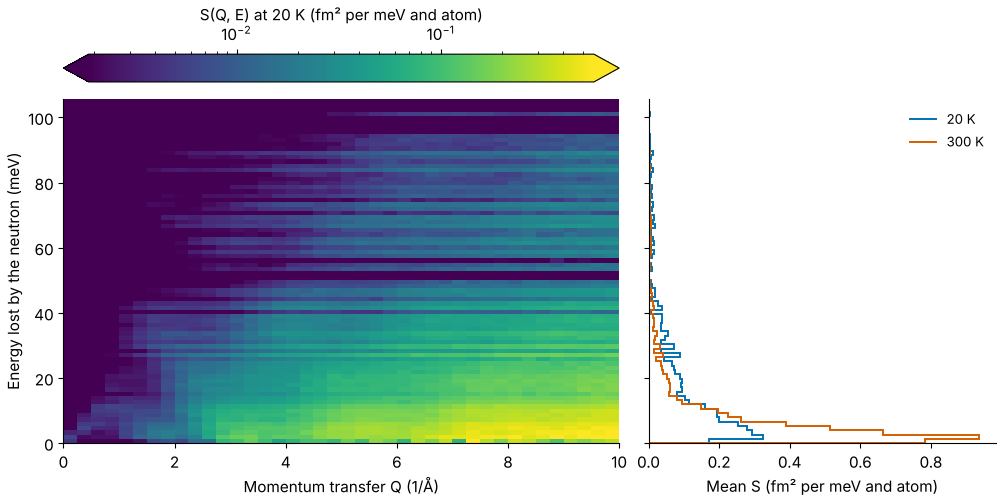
The coherent one-phonon scattering by a powder of S150 at 20 K (left, on a logarithmic scale), and its mean over Q from 2 to 10 1/Å at two temperatures (right). The speckle comes from sampling 100 vectors in each shell of Q.

These are the peaks of the mean spectrum at 20 K. A peak is a bin, 1.32 meV wide, that stands over three combined standard errors above the dip between it and any higher one. The search starts after the first bin that lies wholly above 0.1 THz, and at most the ten highest are listed. The spectrum is highest at 2.0 meV, with S = 0.3248 ±0.0078, but that bin doesn't pass this test, so the table omits it.

| Energy (meV) | THz | S (fm² per meV and atom) | Standard error of S over ten batches of directions |
| --- | --- | --- | --- |
| 16.5 | 3.99 | 0.0949 | ±0.0007 |
| 27.1 | 6.54 | 0.0892 | ±0.0007 |
| 29.7 | 7.18 | 0.0721 | ±0.0007 |
| 33.7 | 8.14 | 0.0538 | ±0.0005 |
| 41.6 | 10.05 | 0.0371 | ±0.0004 |
| 46.9 | 11.33 | 0.0196 | ±0.0004 |
| 58.7 | 14.20 | 0.0146 | ±0.0003 |
| 61.4 | 14.84 | 0.0168 | ±0.0002 |
| 66.7 | 16.12 | 0.0177 | ±0.0002 |
| 69.3 | 16.76 | 0.0158 | ±0.0002 |

### Limits

As a test, six supercells were drawn from the harmonic phonons' own distribution of displacements, with zero-point motion. This is the rms force that the harmonic constants miss in them, as a share of the whole, at the first of 100, 300 and 600 K where it passes 40%. A large share need not shift an element's mean frequency much.

| T (K) | All atoms of S150 | F | Ge | Ru | Hg | Pb |
| --- | --- | --- | --- | --- | --- | --- |
| 300 | 39% | 42% | 35% | 30% | 61% | 37% |
| 600 | 64% | 65% | 44% | 40% | 89% | 71% |

The bars cover the sampling alone. Incoherent scattering, absorption, scattering by several phonons and the modes' widths are left out, as is which Q and E an instrument can reach. For these phonons DFT's structure of S150 was relaxed afresh in the learned potential, which changed it by 2.4% in volume and up to 0.58 Å in an atom's place. The phonons are those of the result, which can differ from the search's structure too. With the force constants interpolated between the supercell's own wave vectors, S150 has imaginary modes down to 0.27i THz, which are left out of any sum that meets them. At q = (1/8, 0, 1/2) in the conventional cell's reciprocal axes, interpolation gives 0.27i THz, and a supercell that holds that wave vector gives 0.42 THz. So that mode is an artefact of the interpolation. In S150 64% of the rms force at 600 K isn't harmonic, so its values at that temperature and above are rough. For Hg in S150 61% of the rms force isn't harmonic at 300 K, so that element's motion is rough from there. No separate long-range electric term is added to the phonons, so the splitting of longitudinal from transverse optical modes is missing at Γ and rough near it. Neutrons are strongly absorbed by natural Hg, and that absorption is left out. The potential has no spins, and magnetic scattering is left out.

## Local structure and the atoms' vibrations of polymorph S150

The phonons here are calculated in the learned interatomic potential that was used for the structure search.

Total scattering and X-ray absorption fine structure see distances between atoms, blurred by vibration. Neighbours tend to move together, so the blur is less than their separate motions would give. For two atoms joined by the unit vector d, the mean square relative displacement is σ² = d·U₁·d + d·U₂·d − 2⟨(d·u₁)(d·u₂)⟩, where U is an atom's own mean square displacement and the last term is summed over all the phonons with their phases.

### Polymorph S150

The phonons are the learned potential's, from a supercell of 448 atoms and a mesh of 8×8×4 wave vectors. Distances are those of its static structure, with no thermal expansion.

#### Near contacts

Each row is a set of contacts that symmetry makes equal, in the first shell of its two elements. Two elements are listed if their shortest distance is within 1.25 times the larger of their nearest-neighbour distances. A shell ends at the widest gap in their distances that begins within 1.35 times the shortest. σ² is in Å². The last column is the share of the two atoms' separate motion at 300 K that their moving together removes.

| Pair | Length (Å) | In the primitive cell | σ² at 20 K | σ² at 100 K | σ² at 200 K | σ² at 300 K | σ² at 450 K | σ² at 600 K | Correlation |
| --- | --- | --- | --- | --- | --- | --- | --- | --- | --- |
| Ge–F | 1.678 | 1 | 0.0014 | 0.0014 | 0.0014 | 0.0015 | 0.0017 | 0.0020 | 96% |
| Ge–F | 1.683 | 1 | 0.0014 | 0.0014 | 0.0015 | 0.0015 | 0.0017 | 0.0020 | 96% |
| Ge–F | 1.717 | 1 | 0.0016 | 0.0017 | 0.0018 | 0.0020 | 0.0025 | 0.0030 | 94% |
| Ge–F | 1.743 | 1 | 0.0018 | 0.0018 | 0.0019 | 0.0021 | 0.0025 | 0.0031 | 96% |
| Ge–F | 1.746 | 1 | 0.0018 | 0.0018 | 0.0019 | 0.0021 | 0.0025 | 0.0031 | 93% |
| Ge–F | 1.749 | 1 | 0.0018 | 0.0018 | 0.0019 | 0.0021 | 0.0025 | 0.0030 | 94% |
| Ge–F | 1.767 | 1 | 0.0019 | 0.0019 | 0.0020 | 0.0022 | 0.0027 | 0.0033 | 92% |
| Ge–F | 1.770 | 1 | 0.0019 | 0.0019 | 0.0020 | 0.0022 | 0.0027 | 0.0033 | 94% |
| Ge–F | 1.780 | 1 | 0.0020 | 0.0020 | 0.0021 | 0.0024 | 0.0030 | 0.0037 | 94% |
| Ge–F | 1.795 | 1 | 0.0021 | 0.0021 | 0.0023 | 0.0026 | 0.0032 | 0.0040 | 91% |
| Ge–F | 1.804 | 1 | 0.0022 | 0.0025 | 0.0031 | 0.0038 | 0.0050 | 0.0064 | 89% |
| Ge–F | 1.812 | 1 | 0.0021 | 0.0022 | 0.0024 | 0.0028 | 0.0035 | 0.0044 | 90% |
| Ge–F | 1.814 | 1 | 0.0022 | 0.0022 | 0.0025 | 0.0029 | 0.0036 | 0.0045 | 94% |
| Ge–F | 1.815 | 1 | 0.0022 | 0.0023 | 0.0026 | 0.0030 | 0.0039 | 0.0049 | 93% |
| Ge–F | 1.852 | 1 | 0.0024 | 0.0025 | 0.0028 | 0.0034 | 0.0044 | 0.0055 | 88% |
| Ge–F | 1.857 | 1 | 0.0024 | 0.0026 | 0.0030 | 0.0037 | 0.0048 | 0.0061 | 90% |
| Ge–F | 1.885 | 1 | 0.0026 | 0.0027 | 0.0033 | 0.0040 | 0.0054 | 0.0068 | 92% |
| Ru–F | 1.789 | 1 | 0.0014 | 0.0014 | 0.0014 | 0.0015 | 0.0017 | 0.0020 | 96% |
| Ru–F | 1.799 | 1 | 0.0015 | 0.0015 | 0.0015 | 0.0016 | 0.0018 | 0.0021 | 96% |
| Ru–F | 1.801 | 1 | 0.0015 | 0.0015 | 0.0015 | 0.0016 | 0.0018 | 0.0021 | 95% |
| Ru–F | 1.814 | 1 | 0.0015 | 0.0015 | 0.0016 | 0.0017 | 0.0020 | 0.0023 | 96% |
| Ru–F | 1.816 | 1 | 0.0015 | 0.0015 | 0.0015 | 0.0016 | 0.0019 | 0.0022 | 96% |
| Ru–F | 1.819 | 1 | 0.0015 | 0.0015 | 0.0016 | 0.0017 | 0.0019 | 0.0023 | 97% |
| Ru–F | 1.823 | 1 | 0.0015 | 0.0016 | 0.0016 | 0.0017 | 0.0020 | 0.0024 | 96% |
| Ru–F | 1.836 | 1 | 0.0016 | 0.0016 | 0.0016 | 0.0017 | 0.0020 | 0.0024 | 94% |
| Ru–F | 1.883 | 1 | 0.0018 | 0.0018 | 0.0019 | 0.0021 | 0.0025 | 0.0030 | 95% |
| Ru–F | 1.892 | 1 | 0.0018 | 0.0018 | 0.0019 | 0.0021 | 0.0026 | 0.0032 | 94% |
| Ru–F | 1.894 | 1 | 0.0018 | 0.0019 | 0.0020 | 0.0022 | 0.0027 | 0.0033 | 95% |
| Ru–F | 1.916 | 1 | 0.0019 | 0.0020 | 0.0021 | 0.0023 | 0.0029 | 0.0036 | 93% |
| Ru–F | 1.923 | 1 | 0.0019 | 0.0020 | 0.0021 | 0.0024 | 0.0030 | 0.0037 | 89% |
| Ru–F | 1.936 | 1 | 0.0020 | 0.0020 | 0.0022 | 0.0025 | 0.0031 | 0.0039 | 93% |
| Ru–F | 1.950 | 1 | 0.0020 | 0.0020 | 0.0022 | 0.0025 | 0.0031 | 0.0039 | 93% |
| Ru–F | 1.962 | 1 | 0.0021 | 0.0021 | 0.0023 | 0.0027 | 0.0034 | 0.0043 | 88% |
| Ru–F | 1.983 | 1 | 0.0021 | 0.0022 | 0.0025 | 0.0029 | 0.0038 | 0.0047 | 92% |
| Ru–F | 2.020 | 1 | 0.0022 | 0.0023 | 0.0026 | 0.0032 | 0.0041 | 0.0052 | 89% |
| Hg–F | 2.234 | 1 | 0.0030 | 0.0036 | 0.0052 | 0.0070 | 0.0099 | 0.0129 | 82% |
| Hg–F | 2.247 | 1 | 0.0033 | 0.0040 | 0.0056 | 0.0075 | 0.0106 | 0.0139 | 84% |
| Hg–F | 2.274 | 1 | 0.0030 | 0.0041 | 0.0061 | 0.0084 | 0.0121 | 0.0158 | 82% |
| Hg–F | 2.277 | 1 | 0.0031 | 0.0041 | 0.0060 | 0.0083 | 0.0118 | 0.0154 | 71% |
| Hg–F | 2.308 | 1 | 0.0031 | 0.0041 | 0.0062 | 0.0085 | 0.0121 | 0.0158 | 76% |
| Hg–F | 2.315 | 1 | 0.0033 | 0.0043 | 0.0063 | 0.0087 | 0.0124 | 0.0163 | 75% |
| Hg–F | 2.317 | 1 | 0.0040 | 0.0057 | 0.0089 | 0.0125 | 0.0181 | 0.0239 | 71% |
| Hg–F | 2.318 | 1 | 0.0033 | 0.0044 | 0.0066 | 0.0091 | 0.0131 | 0.0172 | 72% |
| Hg–F | 2.333 | 1 | 0.0034 | 0.0047 | 0.0073 | 0.0101 | 0.0146 | 0.0192 | 70% |
| Hg–F | 2.351 | 1 | 0.0039 | 0.0058 | 0.0093 | 0.0131 | 0.0191 | 0.0252 | 77% |
| Hg–F | 2.392 | 1 | 0.0041 | 0.0066 | 0.0109 | 0.0155 | 0.0227 | 0.0300 | 59% |
| Hg–F | 2.448 | 1 | 0.0058 | 0.0135 | 0.0247 | 0.0362 | 0.0537 | 0.0714 | 28% |
| Hg–F | 2.505 | 1 | 0.0052 | 0.0111 | 0.0200 | 0.0292 | 0.0432 | 0.0573 | 43% |
| Hg–F | 2.710 | 1 | 0.0061 | 0.0129 | 0.0233 | 0.0341 | 0.0505 | 0.0671 | 18% |
| Hg–F | 2.921 | 1 | 0.0223 | 0.0814 | 0.1598 | 0.2388 | 0.3575 | 0.4764 | −38% |
| Pb–F | 1.931 | 1 | 0.0016 | 0.0016 | 0.0016 | 0.0017 | 0.0021 | 0.0025 | 94% |
| Pb–F | 1.953 | 1 | 0.0017 | 0.0017 | 0.0018 | 0.0020 | 0.0025 | 0.0030 | 94% |
| Pb–F | 1.987 | 1 | 0.0018 | 0.0018 | 0.0020 | 0.0022 | 0.0028 | 0.0034 | 94% |
| Pb–F | 2.002 | 1 | 0.0018 | 0.0018 | 0.0019 | 0.0022 | 0.0027 | 0.0034 | 91% |
| Pb–F | 2.004 | 1 | 0.0019 | 0.0019 | 0.0020 | 0.0023 | 0.0030 | 0.0037 | 94% |
| Pb–F | 2.010 | 1 | 0.0020 | 0.0021 | 0.0023 | 0.0027 | 0.0035 | 0.0044 | 92% |
| Pb–F | 2.011 | 1 | 0.0019 | 0.0019 | 0.0021 | 0.0024 | 0.0030 | 0.0037 | 93% |
| Pb–F | 2.026 | 1 | 0.0020 | 0.0020 | 0.0022 | 0.0026 | 0.0033 | 0.0041 | 92% |
| Pb–F | 2.026 | 1 | 0.0019 | 0.0020 | 0.0022 | 0.0025 | 0.0032 | 0.0040 | 93% |
| Pb–F | 2.055 | 1 | 0.0021 | 0.0022 | 0.0025 | 0.0030 | 0.0039 | 0.0049 | 91% |
| Pb–F | 2.062 | 1 | 0.0021 | 0.0022 | 0.0024 | 0.0029 | 0.0037 | 0.0047 | 91% |
| Pb–F | 2.139 | 1 | 0.0025 | 0.0026 | 0.0032 | 0.0040 | 0.0055 | 0.0070 | 84% |
| Pb–F | 2.159 | 1 | 0.0025 | 0.0028 | 0.0037 | 0.0047 | 0.0065 | 0.0084 | 88% |
| Pb–F | 2.178 | 1 | 0.0027 | 0.0030 | 0.0039 | 0.0051 | 0.0070 | 0.0091 | 86% |
| Pb–F | 2.184 | 1 | 0.0024 | 0.0028 | 0.0036 | 0.0047 | 0.0065 | 0.0083 | 82% |
| Pb–F | 2.200 | 1 | 0.0027 | 0.0031 | 0.0041 | 0.0054 | 0.0075 | 0.0098 | 86% |
| Pb–F | 2.215 | 1 | 0.0027 | 0.0033 | 0.0045 | 0.0060 | 0.0084 | 0.0109 | 75% |
| Pb–F | 2.275 | 1 | 0.0036 | 0.0046 | 0.0068 | 0.0093 | 0.0134 | 0.0175 | 77% |
| Pb–F | 2.329 | 1 | 0.0031 | 0.0039 | 0.0059 | 0.0081 | 0.0115 | 0.0151 | 77% |
| Pb–F | 2.389 | 1 | 0.0036 | 0.0046 | 0.0069 | 0.0095 | 0.0136 | 0.0178 | 67% |
| Pb–F | 2.444 | 1 | 0.0040 | 0.0049 | 0.0072 | 0.0100 | 0.0144 | 0.0189 | 77% |
| Pb–F | 2.490 | 1 | 0.0041 | 0.0062 | 0.0101 | 0.0144 | 0.0210 | 0.0277 | 69% |
| Pb–F | 2.513 | 1 | 0.0076 | 0.0176 | 0.0324 | 0.0477 | 0.0710 | 0.0943 | 13% |
| Pb–F | 2.532 | 1 | 0.0034 | 0.0053 | 0.0088 | 0.0124 | 0.0180 | 0.0237 | 67% |
| Pb–F | 2.549 | 1 | 0.0052 | 0.0081 | 0.0135 | 0.0194 | 0.0284 | 0.0376 | 63% |
| Pb–F | 2.565 | 1 | 0.0040 | 0.0074 | 0.0128 | 0.0184 | 0.0270 | 0.0357 | 54% |
| Pb–F | 2.567 | 1 | 0.0045 | 0.0065 | 0.0105 | 0.0149 | 0.0218 | 0.0288 | 61% |

Where a shell is narrow, a measurement sees its thermal σ² and the static variance of its lengths added together. By kind, and split at any gap of over 0.2 Å, these are:

| Pair | Contacts in the primitive cell | Mean length (Å) | Static variance (Å²) | Thermal σ² at 20 K (Å²) | At 300 K | Range of lengths (Å) | Range of σ² at 300 K |
| --- | --- | --- | --- | --- | --- | --- | --- |
| Ge–F | 17 | 1.780 | 0.0032 | 0.0020 | 0.0026 | 1.678 to 1.885 | 0.0015 to 0.0040 |
| Ru–F | 18 | 1.881 | 0.0048 | 0.0018 | 0.0021 | 1.789 to 2.020 | 0.0015 to 0.0032 |
| Hg–F from 2.23 Å | 13 | 2.332 | 0.0055 | 0.0037 | 0.0134 | 2.234 to 2.505 | 0.0070 to 0.0362 |
| Hg–F from 2.71 Å | 1 | 2.710 | 0.0000 | 0.0061 | 0.0341 | 2.710 to 2.710 | 0.0341 to 0.0341 |
| Hg–F from 2.92 Å | 1 | 2.921 | 0.0000 | 0.0223 | 0.2388 | 2.921 to 2.921 | 0.2388 to 0.2388 |
| Pb–F | 27 | 2.215 | 0.0455 | 0.0029 | 0.0082 | 1.931 to 2.567 | 0.0017 to 0.0477 |

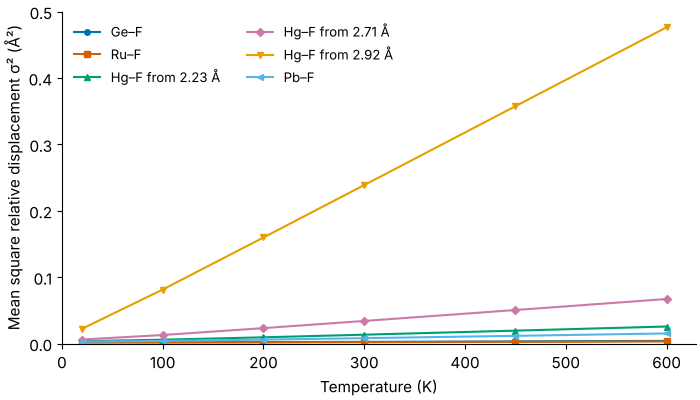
The mean σ² of each kind of near contact in S150. A stiff bond has a small value that rises slowly.

#### Pair distribution

Every pair within 13.5 Å adds a Gaussian of variance σ² at its distance. With ρᵢⱼ(r) the pairs of two elements per Å and per atom, each counted from both of its atoms, ρ the atoms per Å³ and w an element's weight, G(r) = Σ wᵢ·wⱼ·ρᵢⱼ(r)/(⟨w⟩²·r) − 4πr·ρ. Here ρ = 1/14.189. For X-rays w is taken as the atomic number, and for neutrons it is the natural element's scattering length in pymatgen's table. At 300 K, in 1/Å²:

| r (Å) | X-rays | neutrons |
| --- | --- | --- |
| 1.20 | −1.06 | −1.06 |
| 1.30 | −1.15 | −1.15 |
| 1.40 | −1.24 | −1.24 |
| 1.50 | −1.33 | −1.33 |
| 1.60 | −1.37 | −1.34 |
| 1.70 | −0.60 | −0.13 |
| 1.80 | 1.16 | 1.78 |
| 1.90 | 0.56 | 0.53 |
| 2.00 | 1.28 | 0.55 |
| 2.10 | −0.23 | −0.65 |
| 2.20 | 0.04 | −0.31 |
| 2.30 | 0.01 | −0.09 |
| 2.40 | −0.35 | 0.19 |
| 2.50 | −0.55 | 1.06 |
| 2.60 | −0.71 | 1.69 |
| 2.70 | −1.10 | 1.29 |
| 2.80 | −1.53 | 0.42 |
| 2.90 | −1.82 | −0.22 |
| 3.00 | −1.98 | −0.69 |
| 3.10 | −2.05 | −1.03 |
| 3.20 | −2.01 | −1.20 |
| 3.30 | −1.83 | −1.22 |
| 3.40 | −1.57 | −1.15 |
| 3.50 | −1.47 | −0.99 |
| 3.60 | −0.99 | −0.82 |
| 3.70 | 0.22 | −0.39 |
| 3.80 | 1.07 | −0.26 |
| 3.90 | 1.95 | 0.11 |
| 4.00 | 2.42 | 0.36 |
| 4.10 | 2.91 | 0.50 |
| 4.20 | 3.70 | 0.64 |
| 4.30 | 2.92 | 0.60 |
| 4.40 | 1.23 | 0.54 |
| 4.50 | 0.47 | 0.63 |
| 4.60 | 0.39 | 0.74 |
| 4.70 | 0.41 | 0.77 |
| 4.80 | 0.30 | 0.71 |
| 4.90 | −0.08 | 0.53 |
| 5.00 | −0.47 | 0.28 |
| 5.10 | −0.68 | 0.02 |
| 5.20 | −0.82 | −0.23 |
| 5.30 | −0.86 | −0.37 |
| 5.40 | −0.75 | −0.34 |
| 5.50 | −0.69 | −0.28 |
| 5.60 | −0.70 | −0.24 |
| 5.70 | −0.54 | −0.17 |
| 5.80 | −0.11 | −0.08 |
| 5.90 | 0.35 | −0.03 |
| 6.00 | 0.60 | −0.01 |
| 6.10 | 0.64 | −0.01 |
| 6.20 | 0.49 | 0.00 |
| 6.30 | 0.09 | −0.05 |
| 6.40 | −0.36 | −0.18 |
| 6.50 | −0.66 | −0.30 |
| 6.60 | −0.82 | −0.33 |
| 6.70 | −0.92 | −0.29 |
| 6.80 | −0.92 | −0.20 |
| 6.90 | −0.91 | −0.13 |
| 7.00 | −0.95 | −0.07 |
| 7.10 | −0.97 | −0.02 |
| 7.20 | −0.85 | 0.03 |
| 7.30 | −0.45 | 0.13 |
| 7.40 | 0.23 | 0.27 |
| 7.50 | 0.86 | 0.40 |
| 7.60 | 1.03 | 0.38 |
| 7.70 | 0.67 | 0.17 |
| 7.80 | 0.08 | −0.13 |
| 7.90 | −0.16 | −0.27 |
| 8.00 | 0.30 | −0.17 |

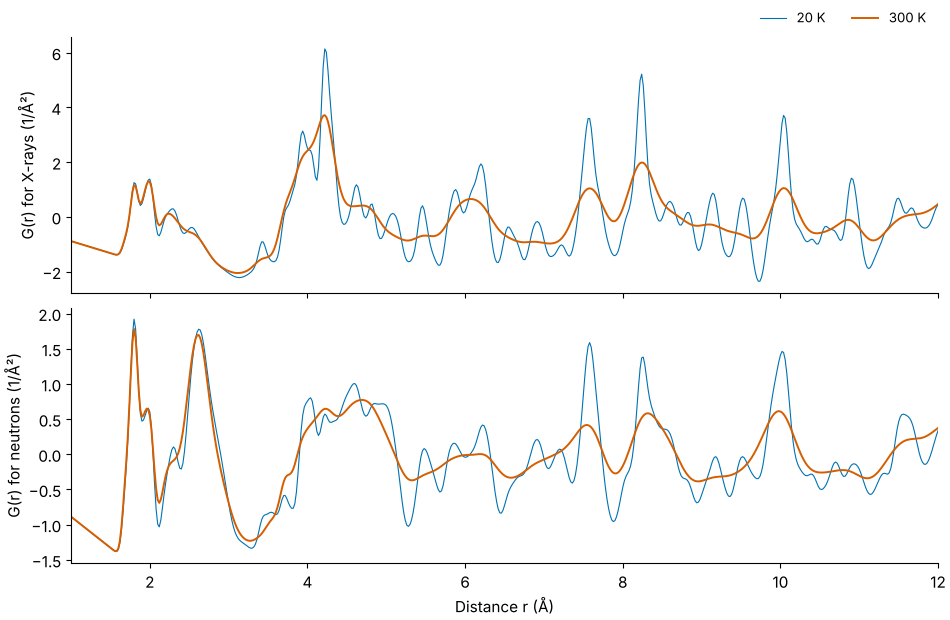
The reduced pair distribution function of S150 at 20 and 300 K, weighted for X-rays and for neutrons. The peaks' widths come from harmonic vibration alone, with no instrument's blur.

#### Kinetic energies and isotopes

An atom's kinetic energy K is half of its share of every mode's energy, and its mean force constant is its mass times its mean square angular frequency. K exceeds the classical 3kT/2 by an amount that, when hot, goes as the force constant over the mass, so among one element's sites the stiffest draws the heavy isotopes most. Modes too soft to count elsewhere are given their classical energy here. For a nominal isotope one unit heavier than the element's mean mass m, whether or not it has one, ln β = (K/kT − 3/2)/(m + 1), to first order in the mass. For the first site below at 300 K that is (48.780/25.852 − 1.5)/(19.00 + 1) = 19.35×10⁻³. Between two phases at equilibrium the difference of their 1000 ln β is the vibrational part of the fractionation, per thousand. In the heaviest elements the nucleus's size matters more.

| Element | Atoms | Nearest neighbour (Å) | K at 20 K (meV) | K at 300 K | K at 600 K | Force constant (N/m) | 1000 ln β at 300 K | At 600 K |
| --- | --- | --- | --- | --- | --- | --- | --- | --- |
| F | 1 | 1.950 | 31.705 | 48.780 | 82.884 | 164 | 19.35 | 5.15 |
| F | 1 | 1.852 | 30.531 | 47.870 | 82.357 | 148 | 17.59 | 4.64 |
| F | 1 | 1.892 | 29.671 | 48.011 | 82.500 | 153 | 17.86 | 4.78 |
| F | 1 | 1.814 | 31.195 | 48.442 | 82.685 | 158 | 18.69 | 4.96 |
| F | 1 | 2.011 | 27.469 | 46.778 | 81.808 | 131 | 15.47 | 4.11 |
| F | 1 | 2.026 | 25.425 | 45.875 | 81.318 | 116 | 13.73 | 3.64 |
| F | 1 | 1.962 | 30.552 | 47.969 | 82.417 | 149 | 17.78 | 4.70 |
| F | 1 | 1.749 | 30.322 | 48.790 | 82.981 | 169 | 19.37 | 5.25 |
| F | 1 | 2.026 | 25.681 | 45.998 | 81.385 | 118 | 13.97 | 3.70 |
| F | 1 | 1.799 | 31.184 | 50.131 | 83.857 | 198 | 21.96 | 6.09 |
| F | 1 | 1.743 | 31.224 | 49.220 | 83.219 | 176 | 20.20 | 5.48 |
| F | 1 | 1.795 | 28.931 | 47.692 | 82.316 | 147 | 17.24 | 4.60 |
| F | 1 | 1.819 | 30.358 | 49.586 | 83.516 | 187 | 20.91 | 5.76 |
| F | 1 | 1.894 | 29.876 | 47.950 | 82.454 | 151 | 17.74 | 4.74 |
| F | 1 | 1.815 | 31.812 | 48.626 | 82.784 | 161 | 19.05 | 5.06 |
| F | 1 | 2.010 | 24.858 | 45.704 | 81.230 | 113 | 13.40 | 3.55 |
| F | 1 | 1.717 | 31.472 | 50.097 | 83.792 | 195 | 21.89 | 6.03 |
| F | 1 | 1.767 | 32.593 | 49.534 | 83.352 | 180 | 20.81 | 5.61 |
| F | 1 | 1.804 | 31.157 | 48.567 | 82.781 | 161 | 18.93 | 5.05 |
| F | 1 | 1.885 | 32.359 | 48.996 | 82.990 | 167 | 19.76 | 5.26 |
| F | 1 | 2.002 | 25.513 | 46.289 | 81.564 | 124 | 14.53 | 3.88 |
| F | 1 | 1.770 | 30.284 | 48.542 | 82.811 | 163 | 18.89 | 5.08 |
| F | 1 | 2.004 | 27.898 | 46.919 | 81.879 | 133 | 15.75 | 4.18 |
| F | 1 | 1.746 | 31.077 | 49.330 | 83.293 | 178 | 20.41 | 5.55 |
| F | 1 | 1.801 | 31.188 | 49.979 | 83.766 | 195 | 21.67 | 6.01 |
| F | 1 | 1.816 | 30.678 | 49.770 | 83.621 | 190 | 21.26 | 5.87 |
| F | 1 | 1.789 | 32.215 | 50.745 | 84.226 | 210 | 23.15 | 6.45 |
| F | 1 | 1.931 | 26.742 | 47.730 | 82.436 | 152 | 17.31 | 4.72 |
| F | 1 | 2.062 | 26.315 | 45.870 | 81.281 | 114 | 13.72 | 3.60 |
| F | 1 | 1.916 | 28.277 | 47.202 | 82.040 | 138 | 16.29 | 4.34 |
| F | 1 | 1.812 | 30.797 | 48.558 | 82.791 | 162 | 18.92 | 5.06 |
| F | 1 | 1.987 | 27.984 | 47.112 | 81.998 | 137 | 16.12 | 4.30 |
| F | 1 | 1.823 | 29.800 | 49.161 | 83.258 | 178 | 20.08 | 5.51 |
| F | 1 | 1.678 | 31.451 | 50.908 | 84.392 | 216 | 23.46 | 6.61 |
| F | 1 | 1.857 | 29.738 | 47.820 | 82.359 | 148 | 17.49 | 4.65 |
| F | 1 | 2.055 | 24.618 | 45.312 | 80.996 | 106 | 12.64 | 3.33 |
| F | 1 | 1.936 | 29.364 | 47.603 | 82.248 | 145 | 17.07 | 4.54 |
| F | 1 | 1.953 | 27.263 | 47.284 | 82.142 | 142 | 16.45 | 4.44 |
| F | 1 | 1.883 | 28.645 | 47.746 | 82.372 | 149 | 17.35 | 4.66 |
| F | 1 | 1.780 | 28.808 | 48.149 | 82.605 | 156 | 18.13 | 4.88 |
| F | 1 | 1.836 | 29.123 | 48.755 | 83.028 | 171 | 19.30 | 5.29 |
| F | 1 | 1.814 | 31.290 | 49.933 | 83.704 | 192 | 21.58 | 5.95 |
| F | 1 | 1.923 | 28.408 | 47.369 | 82.146 | 142 | 16.62 | 4.44 |
| F | 1 | 1.683 | 31.345 | 50.886 | 84.361 | 215 | 23.42 | 6.58 |
| Ge | 1 | 1.717 | 28.762 | 48.318 | 82.724 | 614 | 5.01 | 1.36 |
| Ge | 1 | 1.749 | 29.759 | 48.393 | 82.727 | 612 | 5.05 | 1.36 |
| Ge | 1 | 1.678 | 28.810 | 48.990 | 83.216 | 679 | 5.36 | 1.49 |
| Ru | 1 | 1.801 | 26.084 | 47.182 | 82.118 | 755 | 3.18 | 0.86 |
| Ru | 1 | 1.789 | 27.130 | 48.351 | 82.836 | 879 | 3.63 | 1.00 |
| Ru | 1 | 1.814 | 27.675 | 48.646 | 82.984 | 903 | 3.74 | 1.03 |
| Hg | 1 | 2.234 | 7.709 | 39.538 | 77.942 | 123 | 0.15 | 0.04 |
| Hg | 1 | 2.277 | 8.381 | 39.565 | 77.955 | 127 | 0.15 | 0.04 |
| Pb | 1 | 2.002 | 13.210 | 41.548 | 79.016 | 489 | 0.51 | 0.14 |
| Pb | 1 | 2.389 | 7.233 | 39.360 | 77.851 | 97 | 0.11 | 0.03 |
| Pb | 1 | 1.931 | 12.998 | 41.463 | 78.987 | 482 | 0.50 | 0.13 |
| Pb | 1 | 1.987 | 12.976 | 41.503 | 78.996 | 483 | 0.51 | 0.13 |

### Limits

As a test, six supercells were drawn from the harmonic phonons' own distribution of displacements, with zero-point motion. This is the rms force that the harmonic constants miss in them, as a share of the whole, at the first of 100, 300 and 600 K where it passes 40%. A large share need not shift an element's mean frequency much.

| T (K) | All atoms of S150 | F | Ge | Ru | Hg | Pb |
| --- | --- | --- | --- | --- | --- | --- |
| 300 | 39% | 42% | 35% | 30% | 61% | 37% |
| 600 | 64% | 65% | 44% | 40% | 89% | 71% |

The motion is harmonic, so the peaks are symmetric. These values have no error bar of their own. For these phonons DFT's structure of S150 was relaxed afresh in the learned potential, which changed it by 2.4% in volume and up to 0.58 Å in an atom's place. The phonons are those of the result, which can differ from the search's structure too. With the force constants interpolated between the supercell's own wave vectors, S150 has imaginary modes down to 0.27i THz, which are left out of any sum that meets them. At q = (1/8, 0, 1/2) in the conventional cell's reciprocal axes, interpolation gives 0.27i THz, and a supercell that holds that wave vector gives 0.42 THz. So that mode is an artefact of the interpolation. The potential has no spins, so magnetic order, its heat capacity and its coupling to the lattice are left out. In S150 64% of the rms force at 600 K isn't harmonic, so its values at that temperature and above are rough. For Hg in S150 61% of the rms force isn't harmonic at 300 K, so that element's motion is rough from there. No separate long-range electric term is added to the phonons, so the splitting of longitudinal from transverse optical modes is missing at Γ and rough near it. The Hg–F shell has no clear end, as the next distance after 2.921 Å is 3.313 Å. Neutrons are strongly absorbed by natural Hg, and that absorption is left out.

## Optical properties of Hg2Ge3Ru3Pb4F44 in polymorph S150

It is one ordered structure, in space group P1.

#### Set-up

The cell has 56 atoms, and these vectors in Å, which fix the axes x, y and z and all fractional coordinates: a₁ = (7.7204, 0.0814, 0.0020); a₂ = (1.7887, 8.0771, -0.0280); a₃ = (2.4277, 0.3889, 12.4671). The ground state is that of r²SCAN+rVV10 in VASP, at 600 eV on a 3×2×2 mesh, with 502 valence electrons. A Hubbard U − J of 2.1 eV on the d shell of Ru is added, as calculated in VASP for this composition, chosen within the range tried to match HSE06's moment, and the structure is kept as it was relaxed, without a U and with the relaxation's own spins. The spins are in the lowest collinear order that was found for a cell of 56 atoms, with opposed sublattices.

```
       N       E                     dE             d eps       ncg     rms          rms(c)
DAV:   1     0.153495524759E+05    0.15350E+05   -0.21778E+05 13472   0.360E+03
DAV:   2     0.402985794988E+04   -0.11320E+05   -0.10696E+05 10128   0.152E+03
DAV:   3     0.469503760460E+02   -0.39829E+04   -0.36714E+04 13448   0.700E+02
DAV:   4    -0.842733973406E+03   -0.88968E+03   -0.85719E+03 17136   0.352E+02
DAV:   5    -0.926250006105E+03   -0.83516E+02   -0.81770E+02 19248   0.137E+02
DAV:   6    -0.930312470918E+03   -0.40625E+01   -0.40218E+01 19160   0.328E+01    0.820E+01
DAV:   7    -0.674772142230E+03    0.25554E+03   -0.36225E+02 16992   0.600E+01    0.515E+01
DAV:   8    -0.673707953650E+03    0.10642E+01   -0.30531E+01 18384   0.310E+01    0.422E+01
DAV:   9    -0.672800737546E+03    0.90722E+00   -0.18138E+01 18624   0.388E+01    0.221E+01
DAV:  10    -0.673660786430E+03   -0.86005E+00   -0.59515E+00 18096   0.125E+01    0.134E+01
DAV:  11    -0.673654997254E+03    0.57892E-02   -0.19199E+00 14288   0.119E+01    0.291E+00
DAV:  12    -0.673655661297E+03   -0.66404E-03   -0.71754E-01 18136   0.551E+00    0.256E+00
DAV:  13    -0.673660921040E+03   -0.52597E-02   -0.71776E-02 18504   0.172E+00    0.133E+00
DAV:  14    -0.673659769723E+03    0.11513E-02   -0.99699E-03 17216   0.813E-01    0.798E-01
DAV:  15    -0.673659083055E+03    0.68667E-03   -0.78631E-03 17576   0.749E-01    0.273E-01
DAV:  16    -0.673658874107E+03    0.20895E-03   -0.48267E-03 16984   0.448E-01    0.278E-01
DAV:  17    -0.673658745968E+03    0.12814E-03   -0.97104E-04 17320   0.165E-01    0.223E-01
DAV:  18    -0.673658669986E+03    0.75981E-04   -0.21735E-04 15904   0.203E-01    0.246E-01
DAV:  19    -0.673658248533E+03    0.42145E-03   -0.48968E-04 12848   0.403E-01    0.643E-02
DAV:  20    -0.673658300446E+03   -0.51912E-04   -0.79128E-04 15664   0.107E-01    0.575E-02
DAV:  21    -0.673658282382E+03    0.18063E-04   -0.32158E-05  6760   0.640E-02    0.383E-02
DAV:  22    -0.673658238638E+03    0.43744E-04   -0.44519E-05  9064   0.145E-01    0.387E-02
DAV:  23    -0.673658243450E+03   -0.48118E-05   -0.14580E-04 11376   0.635E-02
   1 F= -.67365824E+03 E0= -.67365824E+03  d E =-.126276E-35  mag=     2.0000
```

Its density was then held while many empty bands were found on other meshes. ε₂ is the sum of the squared dipoles of all the vertical transitions at each energy, broadened by Gaussians of 0.1 eV, since tetrahedra need too much memory in so large a cell. This treats electrons and holes as independent, so it has no excitons, no local fields and no transitions that need a phonon. These are the optical run's main settings.

```
ENCUT = 600
NBANDS = 474
ISMEAR = 0
SIGMA = 0.1
ISPIN = 2
LDAU = True
LDAUL = -1 -1 2 -1 -1
LDAUU = 0.0 0.0 2.1 0.0 0.0
METAGGA = R2SCAN
LUSE_VDW = True
BPARAM = 11.95
CPARAM = 0.0093
ICHARG = 11
LOPTICS = True
OMEGAMAX = 120
NEDOS = 12001
CSHIFT = 1e-06
```

#### Convergence

On the 1×1×1 mesh VASP's real part begins with the static tensor:

```
  frequency dependent      REAL DIELECTRIC FUNCTION (independent particle, no local field effects) density-density
     E(ev)        X           Y           Z
    0.000000    3.004649    3.025185    3.086363
```

On the 2×2×2 mesh VASP's real part begins with the static tensor:

```
  frequency dependent      REAL DIELECTRIC FUNCTION (independent particle, no local field effects) density-density
     E(ev)        X           Y           Z
    0.000000    3.041260    3.026082    3.034652
```

| Mesh | Distinct points | Bands | Complete to (eV) | Least direct gap (eV) | ε₁(0) along x | Along y | Along z | Mean |
| --- | --- | --- | --- | --- | --- | --- | --- | --- |
| 1×1×1 | 1 | 480 | 28.12 | 1.320 | 3.004 | 3.025 | 3.086 | 3.038 |
| 2×2×2 | 8 | 480 | 28.02 | 1.320 | 3.041 | 3.026 | 3.034 | 3.033 |

A run is complete up to its top band's lowest level, measured from the valence top. VASP rounds the number of bands up to suit its processors, so two meshes can have unlike numbers. The finer mesh is the one used from here on. As a check, the static limit was also summed directly from the dipoles at the mesh's points, as ε = 1 + (8π e²/V) Σ w r²/ΔE, where r² is the squared dipole as a mean over x, y and z, with e² = 14.400 eV Å, V = 775.66 Å³ and w each point's weight with its spins. That gives 3.033, against 3.034 from VASP. Up to 26 eV, where both runs are complete, this sum is 2.934 on the coarser mesh and 2.930 on the finer. The table shows how this sum and the oscillator strengths build up with the transitions' energy.

| Up to (eV) | ε₁(0) so far | Electrons' worth of strength |
| --- | --- | --- |
| 2 | 1.111 | 0.15 |
| 3 | 1.191 | 0.44 |
| 4 | 1.330 | 1.44 |
| 5 | 1.590 | 4.39 |
| 6 | 1.750 | 7.12 |
| 7 | 1.918 | 11.14 |
| 8 | 2.098 | 16.83 |
| 9 | 2.242 | 22.60 |
| 10 | 2.305 | 25.78 |
| 12 | 2.420 | 33.77 |
| 14 | 2.529 | 44.03 |
| 16 | 2.616 | 55.11 |
| 18 | 2.695 | 67.90 |
| 20 | 2.765 | 82.16 |
| 22 | 2.830 | 98.30 |
| 24 | 2.884 | 114.14 |
| 26 | 2.930 | 130.28 |
| 28 | 2.964 | 144.19 |
| 30 | 2.989 | 155.88 |
| all | 3.033 | 194.18 |

A complete set of bands would give about the cell's 502 electrons, so 308 are missing, all in transitions above 28.02 eV. One electron's strength at the energy ΔE adds (4π e² ħ²/mV)/ΔE² = 1.78 eV²/ΔE² to the static permittivity. So the permittivity here is too low, by at most 308 × 1.78/28.02² = 0.70, and by less as far as those transitions lie higher.

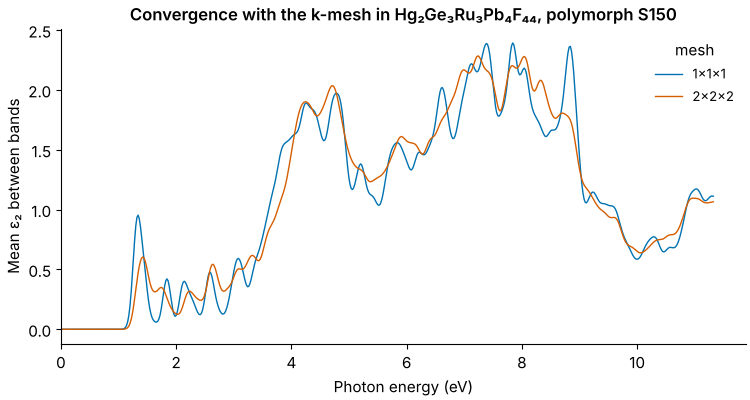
The mean ε₂ of transitions between bands on each k-mesh, as calculated, with no shift and no further smoothing.

#### The gap

The band edges were sought on the finer mesh and in a further run at the held density, at Γ and at the points where the band edges lay without a U. These are VASP's levels in eV round the gap, where the edges and the least direct gap lie.

```
 spin component 2
 k-point     2 :       0.0000    0.3333    0.5000
  band No.  band energies     occupation
    249      -1.3205      1.00000
    250      -0.3983      1.00000
    251       0.9586      0.00000
    252       1.0645      0.00000
 spin component 2
 k-point     1 :       0.0000    0.0000    0.0000
  band No.  band energies     occupation
    249      -1.3418      1.00000
    250      -0.4032      1.00000
    251       0.9169      0.00000
    252       1.0382      0.00000
```

So r²SCAN+rVV10+U has the valence top at (0, 0.333, 0.5), spin 2 and the conduction bottom at Γ, spin 2, and its gap is 0.9169 − (-0.3983) = 1.315 eV. The least direct gap is 1.320 eV, at Γ, spin 2.

A semilocal functional tends to make gaps too narrow, so the levels were calculated again in the hybrid HSE06, with no U. A gap needs fewer k-points than a spectrum does. It was run at 500 eV on a 2×2×1 mesh, with the points where the band edges lay without a U added at no weight where the mesh lacks them. r²SCAN+U was run first with the same settings and no rVV10, to give the starting orbitals and a gap to compare with.

```
 spin component 1
 k-point     1 :       0.0000    0.0000    0.0000
  band No.  band energies     occupation
    251      -1.2274      1.00000
    252      -1.1410      1.00000
    253       0.9961      0.00000
    254       1.4304      0.00000
 k-point     2 :       0.5000    0.0000    0.0000
  band No.  band energies     occupation
    251      -1.2339      1.00000
    252      -1.1367      1.00000
    253       1.1847      0.00000
    254       1.4122      0.00000
 k-point     3 :       0.0000    0.5000    0.0000
  band No.  band energies     occupation
    251      -1.2156      1.00000
    252      -1.1477      1.00000
    253       1.0802      0.00000
    254       1.5408      0.00000
 k-point     4 :       0.5000    0.5000    0.0000
  band No.  band energies     occupation
    251      -1.2220      1.00000
    252      -1.1396      1.00000
    253       1.2964      0.00000
    254       1.4485      0.00000
 k-point     5 :       0.0000    0.3333    0.5000
  band No.  band energies     occupation
    251      -1.2178      1.00000
    252      -1.1440      1.00000
    253       1.0679      0.00000
    254       1.5259      0.00000
 spin component 2
 k-point     1 :       0.0000    0.0000    0.0000
  band No.  band energies     occupation
    249      -1.3348      1.00000
    250      -0.4030      1.00000
    251       0.9248      0.00000
    252       1.0459      0.00000
 k-point     2 :       0.5000    0.0000    0.0000
  band No.  band energies     occupation
    249      -1.2879      1.00000
    250      -0.4173      1.00000
    251       0.9992      0.00000
    252       1.1667      0.00000
 k-point     3 :       0.0000    0.5000    0.0000
  band No.  band energies     occupation
    249      -1.3017      1.00000
    250      -0.4020      1.00000
    251       0.9648      0.00000
    252       1.0960      0.00000
 k-point     4 :       0.5000    0.5000    0.0000
  band No.  band energies     occupation
    249      -1.2982      1.00000
    250      -0.4170      1.00000
    251       0.9915      0.00000
    252       1.1820      0.00000
 k-point     5 :       0.0000    0.3333    0.5000
  band No.  band energies     occupation
    249      -1.3141      1.00000
    250      -0.3983      1.00000
    251       0.9620      0.00000
    252       1.0754      0.00000
```

Its gap is 0.9248 − (-0.3983) = 1.323 eV, and its least direct gap among these few points 1.328 eV. The hybrid then took these settings and cycles.

```
ENCUT = 500
NBANDS = 272
ISPIN = 2
GGA = PE
LHFCALC = True
HFSCREEN = 0.20787
PRECFOCK = Fast
```

```
       N       E                     dE             d eps       ncg     rms          rms(c)
DAV:   1    -0.320431875774E+03   -0.32043E+03   -0.12516E+01  9440   0.375E+01    0.444E+00
DAV:   2    -0.320508827833E+03   -0.76952E-01   -0.14207E+00  9408   0.600E+00    0.269E+00
DAV:   3    -0.320445104229E+03    0.63724E-01   -0.13338E-01 10080   0.286E+00    0.185E+00
DAV:   4    -0.320418751529E+03    0.26353E-01   -0.40587E-02  6832   0.165E+00    0.129E+00
DAV:   5    -0.320408347610E+03    0.10404E-01   -0.15913E-02  6176   0.986E-01    0.926E-01
DAV:   6    -0.320404407113E+03    0.39405E-02   -0.81033E-03  5104   0.591E-01    0.687E-01
DAV:   7    -0.320402746726E+03    0.16604E-02   -0.26574E-03  4032   0.357E-01    0.510E-01
DAV:   8    -0.320402002117E+03    0.74461E-03   -0.12955E-03  3424   0.241E-01    0.380E-01
DAV:   9    -0.320401702218E+03    0.29990E-03   -0.11190E-03  3568   0.191E-01
   1 F= -.32040170E+03 E0= -.32040170E+03  d E =-.896284E-41  mag=     2.0000
```

These are its levels at every point that was run.

```
 spin component 1
 k-point     1 :       0.0000    0.0000    0.0000
  band No.  band energies     occupation
    251      -1.8876      1.00000
    252      -1.6929      1.00000
    253       1.2338      0.00000
    254       1.5948      0.00000
 k-point     2 :       0.5000    0.0000    0.0000
  band No.  band energies     occupation
    251      -1.8941      1.00000
    252      -1.6966      1.00000
    253       1.4020      0.00000
    254       1.5794      0.00000
 k-point     3 :       0.0000    0.5000    0.0000
  band No.  band energies     occupation
    251      -1.8775      1.00000
    252      -1.6973      1.00000
    253       1.3191      0.00000
    254       1.6046      0.00000
 k-point     4 :       0.5000    0.5000    0.0000
  band No.  band energies     occupation
    251      -1.8814      1.00000
    252      -1.6990      1.00000
    253       1.5096      0.00000
    254       1.5802      0.00000
 k-point     5 :       0.0000    0.3333    0.5000
  band No.  band energies     occupation
    251      -1.8789      1.00000
    252      -1.6938      1.00000
    253       1.3070      0.00000
    254       1.6005      0.00000
 spin component 2
 k-point     1 :       0.0000    0.0000    0.0000
  band No.  band energies     occupation
    249      -2.1146      1.00000
    250      -0.9805      1.00000
    251       0.9738      0.00000
    252       1.1730      0.00000
 k-point     2 :       0.5000    0.0000    0.0000
  band No.  band energies     occupation
    249      -2.0255      1.00000
    250      -0.9937      1.00000
    251       1.0162      0.00000
    252       1.2037      0.00000
 k-point     3 :       0.0000    0.5000    0.0000
  band No.  band energies     occupation
    249      -2.0613      1.00000
    250      -0.9804      1.00000
    251       0.9861      0.00000
    252       1.1971      0.00000
 k-point     4 :       0.5000    0.5000    0.0000
  band No.  band energies     occupation
    249      -2.0366      1.00000
    250      -0.9944      1.00000
    251       1.0111      0.00000
    252       1.2000      0.00000
 k-point     5 :       0.0000    0.3333    0.5000
  band No.  band energies     occupation
    249      -2.0763      1.00000
    250      -0.9773      1.00000
    251       0.9842      0.00000
    252       1.1984      0.00000
```

The valence top lies at (0, 0.333, 0.5) in spin 2 and the conduction bottom at Γ in spin 2, so the gap is 0.9738 − (-0.9773) = 1.951 eV. Among these points the least direct gap is 1.954 eV, at Γ. At the same settings the hybrid thus changes the gap by +0.628 eV. Those settings, with no rVV10, a lower cutoff and fewer points, take the gap from r²SCAN+rVV10+U's 1.315 to 1.323 eV, which no error bar here covers. Against the gap of the spectrum's own bands, HSE06's lies 1.9511 − 1.3152 = 0.6359 eV higher. Moving all their empty levels up by that puts their least direct gap at 1.320 + 0.636 = 1.96 eV.

These are the gaps within each spin, from the levels of those two runs.

| Spin | r²SCAN+U (eV) | HSE06 (eV) | Change |
| --- | --- | --- | --- |
| 1 | 2.132 | 2.927 | +0.795 |
| 2 | 1.323 | 1.951 | +0.628 |

For an error bar both were run again on a 2×1×1 mesh. First r²SCAN+U, then HSE06:

```
 spin component 2
 k-point     3 :       0.0000    0.3333    0.5000
  band No.  band energies     occupation
    249      -1.3238      1.00000
    250      -0.3914      1.00000
    251       0.9690      0.00000
    252       1.0838      0.00000
 spin component 2
 k-point     1 :       0.0000    0.0000    0.0000
  band No.  band energies     occupation
    249      -1.3430      1.00000
    250      -0.3963      1.00000
    251       0.9321      0.00000
    252       1.0531      0.00000
```

```
 spin component 2
 k-point     3 :       0.0000    0.3333    0.5000
  band No.  band energies     occupation
    249      -2.0793      1.00000
    250      -0.9618      1.00000
    251       0.9932      0.00000
    252       1.2036      0.00000
 spin component 2
 k-point     1 :       0.0000    0.0000    0.0000
  band No.  band energies     occupation
    249      -2.1276      1.00000
    250      -0.9740      1.00000
    251       0.9831      0.00000
    252       1.1872      0.00000
```

Here the gaps are 0.9321 − (-0.3914) = 1.324 eV and 0.9831 − (-0.9618) = 1.945 eV, so the hybrid's change is +0.621 eV. HSE06's gaps on the two meshes differ by |1.9511 − 1.9449| = 0.0062 eV.

Heavy atoms' orbitals make up part of the band edges, so r²SCAN+U was also run with spinors and spin–orbit coupling, self-consistently on a 2×2×1 mesh with the points where the band edges lay without a U added, and with the spins along z. Without the coupling it gave edges that are already printed above. These are the edges with it, where each level holds one electron.

```
 k-point     5 :       0.0000    0.3333    0.5000
  band No.  band energies     occupation
    499      -1.2766      1.00000
    500      -1.2190      1.00000
    501      -1.1346      1.00000
    502      -0.3961      1.00000
    503       0.9298      0.00000
    504       1.0668      0.00000
    505       1.0802      0.00000
    506       1.1837      0.00000
 k-point     1 :       0.0000    0.0000    0.0000
  band No.  band energies     occupation
    499      -1.2722      1.00000
    500      -1.2278      1.00000
    501      -1.1325      1.00000
    502      -0.4013      1.00000
    503       0.9030      0.00000
    504       0.9952      0.00000
    505       1.0376      0.00000
    506       1.1769      0.00000
```

The gap goes from 0.9248 − (-0.3983) = 1.323 eV to 0.9030 − (-0.3961) = 1.299 eV, a change of -0.024 eV. Added to HSE06's gap, that gives 1.93 eV. The spectrum below leaves the coupling out.

#### Which transitions are allowed

A transition's oscillator strength along an axis is f = ΔE |r|² / (ħ²/2m), with r the dipole between its two states, read from VASP's file WAVEDER. It is added up over degenerate levels, for one spin. ħ²/2m is 3.810 eV Å². Here and below, physical constants are CODATA's. V1 is the highest filled band and C1 the lowest empty one. Here a transition counts as allowed if f reaches 0.05 along some axis, as forbidden if it stays under 0.001, and as weak in between. These are the lowest at the points of the further run, among those from at most the 11 highest filled bands to at most the 7 lowest empty ones, with r²SCAN+rVV10+U's own energies.

At Γ:

| ΔE (eV) | Spin | From | To | r² along x, y, z (Å²) | f along x | f along y | f along z | Kind |
| --- | --- | --- | --- | --- | --- | --- | --- | --- |
| 1.320 | 2 | V1 (Ru d 66% and F p 27%) | C1 (Ru d 45%, F p 31% and Pb s 15%) | 0.3161, 0.2093, 0.0867 | 0.1095 | 0.0725 | 0.0301 | allowed |
| 1.441 | 2 | V1 (Ru d 66% and F p 27%) | C2 (Ru d 42%, F p 32% and Pb s 16%) | 0.0001, 0.0565, 0.2257 | 0.0000 | 0.0214 | 0.0854 | allowed |
| 1.596 | 2 | V1 (Ru d 66% and F p 27%) | C3 (Ru d 69% and F p 27%) | 0.0130, 0.0037, 0.0071 | 0.0054 | 0.0016 | 0.0030 | weak |
| 1.650 | 2 | V1 (Ru d 66% and F p 27%) | C4 (Ru d 63% and F p 29%) | 0.0027, 0.0000, 0.0105 | 0.0012 | 0.0000 | 0.0046 | weak |
| 1.847 | 2 | V1 (Ru d 66% and F p 27%) | C5 (F p 43% and Pb s 38%) | 0.0695, 0.0583, 0.1777 | 0.0337 | 0.0283 | 0.0861 | allowed |
| 2.119 | 1 | V1 (Ru d 60% and F p 36%) | C1 (F p 40%, Pb s 37% and Hg s 10%) | 0.0437, 0.0918, 0.1151 | 0.0243 | 0.0511 | 0.0640 | allowed |
| 2.209 | 1 | V2 (Ru d 50% and F p 49%) | C1 (F p 40%, Pb s 37% and Hg s 10%) | 0.0065, 0.0089, 0.0124 | 0.0038 | 0.0052 | 0.0072 | weak |
| 2.238 | 1 | V3 (F p 49% and Ru d 49%) | C1 (F p 40%, Pb s 37% and Hg s 10%) | 0.0187, 0.0093, 0.0143 | 0.0110 | 0.0055 | 0.0084 | weak |
| 2.259 | 2 | V2 (F p 56% and Ru d 38%) | C1 (Ru d 45%, F p 31% and Pb s 15%) | 0.0007, 0.0002, 0.0209 | 0.0004 | 0.0001 | 0.0124 | weak |
| 2.281 | 2 | V1 (Ru d 66% and F p 27%) | C6 (Ru d 38%, F p 34% and Pb s 23%) | 0.0011, 0.0190, 0.0441 | 0.0007 | 0.0114 | 0.0264 | weak |
| 2.298 | 2 | V1 (Ru d 66% and F p 27%) | C7 (Ru d 42%, F p 33% and Pb s 21%) | 0.0067, 0.0012, 0.0036 | 0.0040 | 0.0007 | 0.0022 | weak |
| 2.371 | 2 | V3 (F p 57% and Ru d 43%) | C1 (Ru d 45%, F p 31% and Pb s 15%) | 0.0011, 0.0000, 0.0005 | 0.0007 | 0.0000 | 0.0003 | forbidden |

At (0, 0.333, 0.5):

| ΔE (eV) | Spin | From | To | r² along x, y, z (Å²) | f along x | f along y | f along z | Kind |
| --- | --- | --- | --- | --- | --- | --- | --- | --- |
| 1.357 | 2 | V1 (Ru d 66% and F p 27%) | C1 (Ru d 66% and F p 27%) | 0.2533, 0.1099, 0.0178 | 0.0902 | 0.0391 | 0.0063 | allowed |
| 1.463 | 2 | V1 (Ru d 66% and F p 27%) | C2 (F p 39%, Pb s 30% and Ru d 16%) | 0.0975, 0.2324, 0.4564 | 0.0374 | 0.0892 | 0.1752 | allowed |
| 1.600 | 2 | V1 (Ru d 66% and F p 27%) | C3 (Ru d 70% and F p 27%) | 0.0151, 0.0021, 0.0279 | 0.0063 | 0.0009 | 0.0117 | weak |
| 1.649 | 2 | V1 (Ru d 66% and F p 27%) | C4 (Ru d 68% and F p 28%) | 0.0061, 0.0063, 0.0302 | 0.0027 | 0.0027 | 0.0131 | weak |
| 1.929 | 2 | V1 (Ru d 66% and F p 27%) | C5 (F p 43% and Pb s 40%) | 0.0042, 0.0014, 0.0539 | 0.0021 | 0.0007 | 0.0273 | weak |
| 2.196 | 1 | V1 (Ru d 61% and F p 35%) | C1 (F p 42% and Pb s 38%) | 0.0637, 0.1335, 0.2030 | 0.0367 | 0.0770 | 0.1170 | allowed |
| 2.261 | 2 | V1 (Ru d 66% and F p 27%) | C6 (F p 45% and Pb s 43%) | 0.0102, 0.0004, 0.0169 | 0.0060 | 0.0002 | 0.0100 | weak |
| 2.273 | 1 | V2 (F p 50% and Ru d 49%) | C1 (F p 42% and Pb s 38%) | 0.0120, 0.0159, 0.0104 | 0.0072 | 0.0095 | 0.0062 | weak |
| 2.279 | 2 | V2 (F p 56% and Ru d 35%) | C1 (Ru d 66% and F p 27%) | 0.0001, 0.0007, 0.0117 | 0.0000 | 0.0004 | 0.0070 | weak |
| 2.294 | 2 | V1 (Ru d 66% and F p 27%) | C7 (Ru d 73% and F p 23%) | 0.0011, 0.0109, 0.0062 | 0.0006 | 0.0065 | 0.0037 | weak |
| 2.315 | 1 | V3 (F p 49% and Ru d 49%) | C1 (F p 42% and Pb s 38%) | 0.0182, 0.0184, 0.0220 | 0.0111 | 0.0112 | 0.0134 | weak |
| 2.385 | 2 | V2 (F p 56% and Ru d 35%) | C2 (F p 39%, Pb s 30% and Ru d 16%) | 0.0006, 0.0360, 0.0363 | 0.0004 | 0.0226 | 0.0227 | weak |

The lowest transition, at Γ, goes from Ru d 66% and F p 27% to Ru d 45%, F p 31% and Pb s 15%. It is allowed, with f = 0.110 along x.

#### The spectrum

These are rows of VASP's imaginary part, every 0.1 eV and then every 0.5, on the 2×2×2 mesh, from just under the gap, before any shift.

```
  frequency dependent IMAGINARY DIELECTRIC FUNCTION (independent particle, no local field effects) density-density
     E(ev)      X         Y         Z
    1.100000    0.002209    0.001331    0.000502
    1.200000    0.085410    0.049058    0.017545
    1.300000    0.548327    0.307485    0.133157
    1.400000    0.731688    0.526938    0.525081
    1.500000    0.328041    0.433581    0.723092
    1.600000    0.151166    0.236175    0.559571
    1.700000    0.110894    0.253363    0.631562
    1.800000    0.129940    0.242899    0.560763
    1.900000    0.112740    0.131933    0.348103
    2.000000    0.059768    0.077196    0.253229
    2.100000    0.089098    0.144958    0.271353
    2.200000    0.190989    0.271313    0.455303
    2.300000    0.182466    0.248208    0.457050
    2.400000    0.139284    0.193436    0.417066
    2.500000    0.180651    0.187701    0.522561
    2.600000    0.344311    0.306420    0.879322
    2.700000    0.388346    0.288090    0.718655
    2.800000    0.360992    0.242587    0.392920
    2.900000    0.367443    0.333670    0.336055
    3.000000    0.422780    0.381184    0.482132
    3.100000    0.490501    0.494427    0.537207
    3.200000    0.559226    0.500781    0.512372
    3.300000    0.827761    0.433701    0.566212
    3.400000    0.806509    0.334964    0.614809
    3.500000    0.983525    0.337097    0.600510
    3.600000    1.345732    0.494707    0.634749
    3.700000    1.312662    0.700433    0.715749
    3.800000    1.319597    1.012642    0.846496
    3.900000    1.283912    1.334243    1.028909
    4.000000    1.394846    1.780876    1.270705
    4.100000    1.449834    2.222286    1.567064
    4.200000    1.408771    2.426146    1.813589
    4.300000    1.414005    2.425770    1.831648
    4.400000    1.442860    2.264923    1.700879
    4.500000    1.591245    2.201809    1.604996
    4.600000    1.860101    2.243400    1.659269
    4.700000    2.056008    2.322470    1.736227
    4.800000    2.106987    2.224111    1.479842
    4.900000    1.960792    1.853934    1.228361
    5.000000    1.747397    1.531898    1.122772
    5.100000    1.686760    1.304984    1.117143
    5.200000    1.726552    1.187467    1.095006
    5.300000    1.554343    1.168995    1.082485
    5.400000    1.405001    1.106561    1.182554
    5.500000    1.376676    1.187091    1.238821
    5.600000    1.371020    1.264588    1.293477
    5.700000    1.463235    1.318981    1.430606
    5.800000    1.619064    1.406066    1.516698
    5.900000    1.762897    1.537262    1.523012
    6.000000    1.793978    1.486512    1.459286
    6.100000    1.712744    1.472631    1.478188
    6.200000    1.626389    1.499840    1.394229
    6.300000    1.567900    1.510930    1.332210
    6.400000    1.730843    1.545186    1.471980
    6.500000    1.763913    1.571780    1.557879
    6.600000    1.791680    1.772739    1.646962
    6.700000    1.853382    1.935705    1.699630
    6.800000    2.019973    2.032500    1.731291
    6.900000    2.225445    2.143993    1.879860
    7.000000    2.216901    2.299477    1.973171
    7.100000    2.246480    2.295008    1.896696
    7.200000    2.363659    2.478041    1.934571
    7.300000    2.285740    2.295946    2.110978
    7.400000    2.297334    2.122381    2.059137
    7.500000    2.171671    2.081020    1.938943
    7.600000    1.818347    1.949936    1.708413
    7.700000    1.955517    2.299375    1.628928
    7.800000    2.320761    2.525455    1.714110
    7.900000    2.345370    2.463438    1.731658
    8.000000    2.469025    2.365730    1.970057
    8.100000    2.365954    2.059098    2.196835
    8.200000    1.963188    1.692348    2.305195
    8.300000    1.906416    1.662429    2.614269
    8.400000    1.947083    1.675746    2.396562
    8.500000    1.727894    1.757623    1.986960
    8.600000    1.525790    1.928179    1.837037
    8.700000    1.401742    1.954858    2.035890
    8.800000    1.365067    1.960703    2.058531
    8.900000    1.444189    1.784778    1.658024
    9.000000    1.350624    1.395171    1.254577
    9.100000    1.330536    1.111634    1.137323
    9.200000    1.263288    0.971874    1.130654
    9.300000    1.088571    0.924086    1.104886
    9.400000    0.975240    0.953611    1.036591
    9.500000    0.968711    0.898161    0.963261
    9.600000    0.991268    0.854734    0.966327
    9.700000    0.882023    0.792650    0.908552
    9.800000    0.753664    0.686576    0.744779
    9.900000    0.703421    0.664116    0.690754
   10.000000    0.671327    0.625137    0.659490
   10.100000    0.682538    0.592286    0.655627
   10.200000    0.777821    0.598463    0.677277
   10.300000    0.871099    0.647101    0.680531
   10.400000    0.886135    0.700802    0.673178
   10.500000    0.848162    0.753149    0.716837
   10.600000    0.769194    0.835453    0.761313
   10.700000    0.745078    0.933300    0.784310
   10.800000    0.847468    1.101290    0.881846
   10.900000    0.990074    1.251245    0.988021
   11.000000    1.035408    1.251565    1.001570
   11.100000    1.059847    1.187173    0.988516
   11.200000    1.024481    1.101277    1.036134
   11.300000    1.000362    1.054572    1.133087
   11.500000    1.013103    1.119145    1.288377
   12.000000    1.312771    1.401764    1.399547
   12.500000    0.965237    1.223025    1.268126
   13.000000    0.957557    1.059758    1.104729
   13.500000    1.005242    0.970567    0.976669
   14.000000    0.988464    1.062535    0.993097
   14.500000    1.058067    1.061388    0.993291
   15.000000    1.030051    1.021612    0.970508
   15.500000    1.019148    1.035230    1.056695
   16.000000    1.056063    1.005846    1.094869
   16.500000    1.055732    1.024750    1.152847
   17.000000    1.015072    0.991312    1.006400
   17.500000    1.064962    0.996757    1.100686
   18.000000    1.049635    0.999796    1.028702
   18.500000    1.053635    1.039978    1.060174
   19.000000    1.103053    1.063206    1.071958
   19.500000    1.027160    1.043049    1.078581
   20.000000    1.091800    1.015057    1.078309
   20.500000    1.027386    1.065884    1.087455
   21.000000    1.041183    1.098137    1.077997
   21.500000    1.038555    1.023379    1.029374
   22.000000    1.073567    1.087552    1.096763
   22.500000    0.965961    0.977211    0.938343
   23.000000    0.981526    0.970781    0.929562
   23.500000    0.924589    0.919664    0.868350
   24.000000    0.909846    0.864617    0.852532
```

Every transition under 30 eV was moved up by the 0.636 eV that brings the gap to HSE06's, with its dipole kept, and ε₁ was found again. That takes the mean static permittivity from 3.03 to 2.85, with principal values from 2.72 to 2.97.

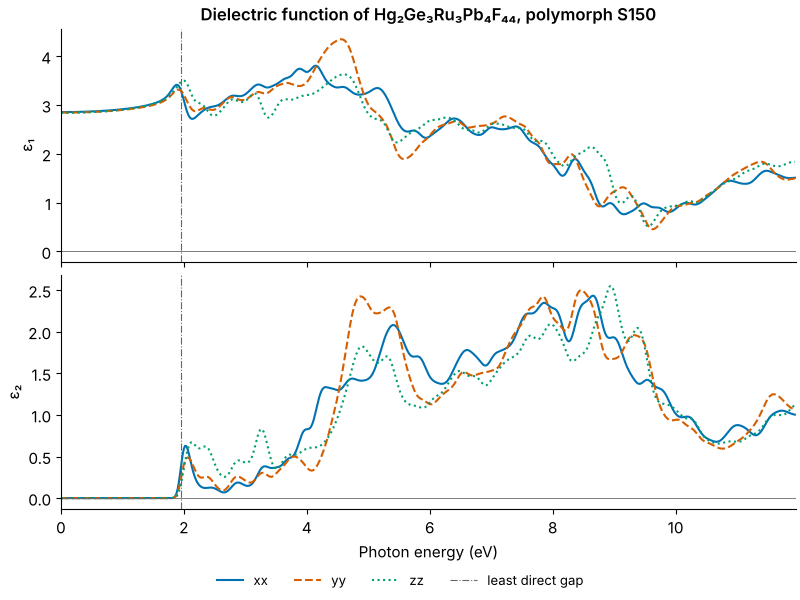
The real (top) and imaginary (bottom) diagonal parts of the dielectric tensor from independent transitions in r²SCAN+rVV10+U, moved up by 0.64 eV to HSE06's gap, smoothed by 0.05 eV.

The table gives the tensor that results, in the axes above, each value as a mean over 0.02 eV. The complex index is n + ik = √ε, the absorption coefficient is α = 4πk/λ, and the reflectance face on is |(√ε − 1)/(√ε + 1)|². In the table n, k and α are those of the mean of the tensor's diagonal, and R is the mean over its three principal polarisations.

| Energy (eV) | ε₁ xx | ε₁ yy | ε₁ zz | ε₁ xy | ε₁ xz | ε₁ yz | ε₂ xx | ε₂ yy | ε₂ zz | ε₂ xy | ε₂ xz | ε₂ yz | n | k | α (1/µm) | R (%) |
| --- | --- | --- | --- | --- | --- | --- | --- | --- | --- | --- | --- | --- | --- | --- | --- | --- |
| 0.0 | 2.85 | 2.84 | 2.84 | -0.07 | 0.00 | 0.10 | 0.00 | 0.00 | 0.00 | 0.00 | 0.00 | 0.00 | 1.687 | 0.000 | 0.00 | 6.5 |
| 0.5 | 2.87 | 2.86 | 2.85 | -0.08 | -0.01 | 0.11 | 0.00 | 0.00 | 0.00 | 0.00 | 0.00 | 0.00 | 1.691 | 0.000 | 0.00 | 6.6 |
| 1.0 | 2.91 | 2.90 | 2.90 | -0.09 | -0.02 | 0.13 | 0.00 | 0.00 | 0.00 | 0.00 | 0.00 | 0.00 | 1.705 | 0.000 | 0.00 | 6.8 |
| 1.1 | 2.93 | 2.91 | 2.92 | -0.10 | -0.02 | 0.13 | 0.00 | 0.00 | 0.00 | 0.00 | 0.00 | 0.00 | 1.709 | 0.000 | 0.00 | 6.8 |
| 1.2 | 2.94 | 2.93 | 2.94 | -0.10 | -0.02 | 0.14 | 0.00 | 0.00 | 0.00 | 0.00 | 0.00 | 0.00 | 1.714 | 0.000 | 0.00 | 6.9 |
| 1.3 | 2.97 | 2.95 | 2.96 | -0.11 | -0.03 | 0.15 | 0.00 | 0.00 | 0.00 | 0.00 | 0.00 | 0.00 | 1.720 | 0.000 | 0.00 | 7.0 |
| 1.4 | 2.99 | 2.97 | 2.99 | -0.13 | -0.04 | 0.16 | 0.00 | 0.00 | 0.00 | 0.00 | 0.00 | 0.00 | 1.727 | 0.000 | 0.00 | 7.1 |
| 1.5 | 3.02 | 3.00 | 3.02 | -0.14 | -0.04 | 0.18 | 0.00 | 0.00 | 0.00 | 0.00 | 0.00 | 0.00 | 1.737 | 0.000 | 0.00 | 7.2 |
| 1.6 | 3.07 | 3.04 | 3.07 | -0.17 | -0.06 | 0.20 | 0.00 | 0.00 | 0.00 | 0.00 | 0.00 | 0.00 | 1.749 | 0.000 | 0.00 | 7.4 |
| 1.7 | 3.14 | 3.09 | 3.13 | -0.21 | -0.08 | 0.23 | 0.00 | 0.00 | 0.00 | 0.00 | 0.00 | 0.00 | 1.766 | 0.000 | 0.00 | 7.7 |
| 1.8 | 3.29 | 3.20 | 3.22 | -0.32 | -0.13 | 0.30 | 0.00 | 0.00 | 0.00 | 0.00 | 0.00 | 0.00 | 1.800 | 0.000 | 0.00 | 8.1 |
| 1.9 | 3.49 | 3.35 | 3.39 | -0.46 | -0.18 | 0.39 | 0.00 | 0.00 | 0.00 | 0.00 | 0.00 | 0.00 | 1.847 | 0.000 | 0.00 | 8.8 |
| 2.0 | 3.10 | 3.23 | 3.56 | -0.19 | -0.11 | 0.42 | 0.77 | 0.48 | 0.35 | -0.57 | -0.19 | 0.26 | 1.821 | 0.147 | 2.98 | 8.9 |
| 2.1 | 2.67 | 2.94 | 3.29 | 0.15 | -0.05 | 0.25 | 0.47 | 0.50 | 0.73 | -0.43 | -0.24 | 0.47 | 1.730 | 0.164 | 3.49 | 7.7 |
| 2.2 | 2.76 | 2.85 | 3.04 | 0.17 | 0.05 | 0.06 | 0.19 | 0.29 | 0.60 | -0.20 | -0.16 | 0.34 | 1.701 | 0.105 | 2.35 | 7.0 |
| 2.3 | 2.87 | 2.95 | 3.03 | 0.07 | -0.04 | 0.12 | 0.12 | 0.23 | 0.61 | -0.14 | -0.14 | 0.33 | 1.721 | 0.093 | 2.16 | 7.3 |
| 2.4 | 2.95 | 2.92 | 2.84 | 0.07 | 0.01 | -0.02 | 0.13 | 0.27 | 0.63 | -0.18 | -0.25 | 0.40 | 1.707 | 0.100 | 2.44 | 7.3 |
| 2.5 | 2.97 | 2.89 | 2.75 | 0.11 | 0.12 | -0.11 | 0.12 | 0.16 | 0.41 | -0.14 | -0.21 | 0.25 | 1.696 | 0.068 | 1.73 | 6.9 |
| 2.6 | 3.02 | 2.99 | 2.88 | 0.10 | 0.13 | -0.05 | 0.07 | 0.09 | 0.27 | -0.08 | -0.13 | 0.14 | 1.721 | 0.041 | 1.09 | 7.1 |
| 2.7 | 3.13 | 3.13 | 3.04 | 0.03 | 0.07 | 0.07 | 0.06 | 0.10 | 0.24 | -0.08 | -0.11 | 0.15 | 1.761 | 0.039 | 1.06 | 7.7 |
| 2.8 | 3.21 | 3.17 | 3.15 | 0.05 | 0.09 | 0.08 | 0.16 | 0.24 | 0.40 | -0.14 | -0.19 | 0.29 | 1.784 | 0.075 | 2.14 | 8.1 |
| 2.9 | 3.17 | 3.10 | 3.05 | 0.11 | 0.15 | -0.04 | 0.20 | 0.27 | 0.47 | -0.08 | -0.13 | 0.30 | 1.765 | 0.088 | 2.58 | 7.9 |
| 3.0 | 3.21 | 3.10 | 3.07 | 0.05 | 0.10 | -0.07 | 0.14 | 0.21 | 0.42 | -0.06 | -0.12 | 0.25 | 1.770 | 0.073 | 2.21 | 7.9 |
| 3.1 | 3.33 | 3.19 | 3.21 | 0.05 | 0.12 | -0.06 | 0.15 | 0.17 | 0.44 | -0.09 | -0.16 | 0.22 | 1.803 | 0.070 | 2.21 | 8.4 |
| 3.2 | 3.44 | 3.29 | 3.25 | 0.07 | 0.15 | -0.04 | 0.28 | 0.27 | 0.78 | -0.10 | -0.17 | 0.29 | 1.828 | 0.121 | 3.91 | 8.9 |
| 3.3 | 3.37 | 3.22 | 2.82 | 0.08 | 0.22 | -0.17 | 0.41 | 0.32 | 0.85 | -0.08 | -0.18 | 0.33 | 1.777 | 0.148 | 4.95 | 8.4 |
| 3.4 | 3.36 | 3.26 | 2.71 | 0.06 | 0.26 | -0.25 | 0.35 | 0.24 | 0.49 | -0.09 | -0.10 | 0.21 | 1.766 | 0.102 | 3.50 | 7.9 |
| 3.5 | 3.42 | 3.39 | 2.95 | 0.08 | 0.26 | -0.20 | 0.37 | 0.29 | 0.32 | -0.13 | -0.09 | 0.15 | 1.806 | 0.091 | 3.22 | 8.4 |
| 3.6 | 3.52 | 3.43 | 3.13 | 0.17 | 0.31 | -0.21 | 0.38 | 0.36 | 0.43 | -0.11 | -0.03 | 0.17 | 1.836 | 0.107 | 3.91 | 8.8 |
| 3.7 | 3.55 | 3.46 | 3.10 | 0.17 | 0.25 | -0.28 | 0.49 | 0.47 | 0.54 | -0.06 | 0.05 | 0.17 | 1.842 | 0.135 | 5.08 | 9.0 |
| 3.8 | 3.67 | 3.40 | 3.12 | 0.22 | 0.23 | -0.37 | 0.49 | 0.51 | 0.51 | -0.05 | 0.04 | 0.05 | 1.848 | 0.136 | 5.25 | 9.1 |
| 3.9 | 3.78 | 3.38 | 3.18 | 0.25 | 0.20 | -0.29 | 0.75 | 0.46 | 0.55 | 0.14 | 0.07 | -0.09 | 1.863 | 0.158 | 6.23 | 9.3 |
| 4.0 | 3.63 | 3.45 | 3.20 | 0.01 | 0.17 | -0.21 | 0.84 | 0.37 | 0.60 | 0.18 | 0.04 | -0.11 | 1.858 | 0.162 | 6.58 | 9.3 |
| 4.1 | 3.80 | 3.67 | 3.22 | -0.05 | 0.19 | -0.15 | 0.86 | 0.31 | 0.60 | 0.01 | 0.00 | -0.14 | 1.894 | 0.156 | 6.49 | 9.8 |
| 4.2 | 3.79 | 3.91 | 3.30 | 0.03 | 0.27 | -0.08 | 1.25 | 0.43 | 0.62 | -0.12 | 0.05 | -0.14 | 1.925 | 0.198 | 8.45 | 10.5 |
| 4.3 | 3.50 | 4.11 | 3.41 | 0.22 | 0.23 | -0.02 | 1.35 | 0.62 | 0.68 | -0.08 | 0.16 | -0.12 | 1.930 | 0.228 | 9.95 | 10.7 |
| 4.4 | 3.40 | 4.25 | 3.51 | 0.23 | 0.12 | 0.03 | 1.32 | 0.90 | 0.79 | 0.12 | 0.15 | -0.10 | 1.947 | 0.258 | 11.49 | 11.0 |
| 4.5 | 3.34 | 4.33 | 3.60 | 0.13 | 0.12 | 0.09 | 1.29 | 1.20 | 0.96 | 0.19 | 0.09 | -0.03 | 1.960 | 0.293 | 13.36 | 11.4 |
| 4.6 | 3.39 | 4.36 | 3.64 | 0.00 | 0.10 | 0.04 | 1.34 | 1.60 | 1.18 | 0.20 | 0.08 | 0.06 | 1.979 | 0.347 | 16.18 | 12.0 |
| 4.7 | 3.30 | 4.18 | 3.60 | -0.05 | 0.14 | -0.01 | 1.45 | 2.08 | 1.46 | 0.07 | 0.01 | -0.01 | 1.967 | 0.422 | 20.10 | 12.4 |
| 4.8 | 3.21 | 3.74 | 3.40 | 0.00 | 0.22 | 0.12 | 1.43 | 2.40 | 1.74 | 0.05 | 0.03 | 0.01 | 1.920 | 0.484 | 23.53 | 12.3 |
| 4.9 | 3.21 | 3.31 | 3.05 | 0.00 | 0.24 | 0.09 | 1.41 | 2.43 | 1.85 | 0.05 | 0.12 | 0.18 | 1.858 | 0.511 | 25.37 | 11.8 |
| 5.0 | 3.25 | 2.98 | 2.80 | -0.01 | 0.18 | 0.01 | 1.42 | 2.33 | 1.75 | 0.03 | 0.17 | 0.19 | 1.808 | 0.507 | 25.71 | 11.3 |
| 5.1 | 3.34 | 2.88 | 2.71 | 0.04 | 0.13 | -0.05 | 1.52 | 2.20 | 1.63 | -0.01 | 0.15 | 0.28 | 1.796 | 0.497 | 25.71 | 11.0 |
| 5.2 | 3.35 | 2.76 | 2.71 | 0.13 | 0.18 | -0.25 | 1.77 | 2.23 | 1.62 | 0.01 | 0.12 | 0.27 | 1.792 | 0.523 | 27.54 | 11.3 |
| 5.3 | 3.16 | 2.60 | 2.55 | 0.17 | 0.19 | -0.33 | 2.00 | 2.28 | 1.74 | 0.15 | 0.20 | 0.09 | 1.760 | 0.570 | 30.64 | 11.4 |
| 5.4 | 2.88 | 2.25 | 2.25 | 0.10 | 0.13 | -0.25 | 2.11 | 2.29 | 1.59 | 0.29 | 0.23 | -0.03 | 1.677 | 0.595 | 32.58 | 10.8 |
| 5.5 | 2.59 | 1.92 | 2.23 | -0.14 | 0.11 | -0.20 | 2.02 | 2.00 | 1.30 | 0.31 | 0.24 | -0.02 | 1.598 | 0.555 | 30.92 | 9.6 |
| 5.6 | 2.44 | 1.88 | 2.34 | -0.17 | 0.04 | -0.20 | 1.83 | 1.63 | 1.15 | 0.08 | 0.24 | -0.02 | 1.569 | 0.490 | 27.79 | 8.4 |
| 5.7 | 2.48 | 1.96 | 2.45 | -0.02 | 0.00 | -0.22 | 1.69 | 1.39 | 1.12 | 0.13 | 0.18 | -0.03 | 1.578 | 0.443 | 25.56 | 7.8 |
| 5.8 | 2.47 | 2.13 | 2.50 | -0.14 | 0.02 | -0.23 | 1.72 | 1.21 | 1.11 | 0.24 | 0.14 | -0.08 | 1.594 | 0.421 | 24.76 | 7.8 |
| 5.9 | 2.31 | 2.26 | 2.59 | -0.25 | 0.06 | -0.21 | 1.64 | 1.19 | 1.07 | 0.15 | 0.12 | -0.11 | 1.597 | 0.407 | 24.32 | 7.7 |
| 6.0 | 2.35 | 2.37 | 2.70 | -0.25 | 0.11 | -0.23 | 1.44 | 1.11 | 1.15 | 0.06 | 0.17 | -0.17 | 1.618 | 0.381 | 23.19 | 7.6 |
| 6.1 | 2.45 | 2.53 | 2.69 | -0.23 | 0.04 | -0.15 | 1.39 | 1.16 | 1.23 | 0.00 | 0.25 | -0.25 | 1.644 | 0.383 | 23.66 | 7.9 |
| 6.2 | 2.55 | 2.59 | 2.73 | -0.20 | -0.04 | -0.08 | 1.37 | 1.24 | 1.26 | 0.01 | 0.20 | -0.21 | 1.664 | 0.387 | 24.34 | 8.2 |
| 6.3 | 2.68 | 2.62 | 2.76 | -0.25 | -0.02 | -0.08 | 1.40 | 1.30 | 1.38 | -0.01 | 0.12 | -0.23 | 1.687 | 0.403 | 25.74 | 8.6 |
| 6.4 | 2.74 | 2.67 | 2.69 | -0.26 | 0.05 | -0.03 | 1.57 | 1.36 | 1.49 | -0.08 | 0.13 | -0.24 | 1.699 | 0.433 | 28.11 | 9.1 |
| 6.5 | 2.68 | 2.65 | 2.56 | -0.24 | 0.07 | 0.00 | 1.72 | 1.51 | 1.55 | -0.16 | 0.20 | -0.24 | 1.689 | 0.471 | 31.04 | 9.3 |
| 6.6 | 2.53 | 2.53 | 2.48 | -0.17 | -0.02 | 0.06 | 1.80 | 1.51 | 1.47 | -0.19 | 0.24 | -0.25 | 1.656 | 0.480 | 32.13 | 9.1 |
| 6.7 | 2.42 | 2.55 | 2.49 | -0.13 | -0.06 | 0.15 | 1.74 | 1.46 | 1.47 | -0.19 | 0.19 | -0.22 | 1.646 | 0.474 | 32.16 | 9.0 |
| 6.8 | 2.37 | 2.57 | 2.42 | -0.08 | -0.09 | 0.20 | 1.67 | 1.50 | 1.44 | -0.18 | 0.16 | -0.09 | 1.636 | 0.470 | 32.40 | 8.8 |
| 6.9 | 2.44 | 2.58 | 2.49 | -0.10 | -0.06 | 0.10 | 1.56 | 1.51 | 1.33 | -0.14 | 0.10 | -0.02 | 1.643 | 0.446 | 31.17 | 8.5 |
| 7.0 | 2.57 | 2.61 | 2.62 | -0.14 | -0.04 | 0.05 | 1.68 | 1.53 | 1.42 | -0.19 | 0.08 | -0.06 | 1.677 | 0.460 | 32.65 | 9.1 |
| 7.1 | 2.50 | 2.67 | 2.62 | -0.10 | 0.04 | 0.06 | 1.76 | 1.54 | 1.53 | -0.25 | 0.06 | -0.07 | 1.682 | 0.479 | 34.44 | 9.4 |
| 7.2 | 2.50 | 2.79 | 2.60 | -0.05 | 0.09 | 0.08 | 1.79 | 1.69 | 1.62 | -0.30 | 0.18 | -0.10 | 1.697 | 0.501 | 36.57 | 9.8 |
| 7.3 | 2.52 | 2.74 | 2.54 | 0.05 | 0.00 | 0.10 | 1.82 | 1.87 | 1.68 | -0.29 | 0.25 | -0.02 | 1.697 | 0.527 | 39.01 | 10.2 |
| 7.4 | 2.58 | 2.66 | 2.52 | 0.11 | -0.07 | 0.01 | 1.95 | 2.01 | 1.71 | -0.23 | 0.22 | -0.03 | 1.701 | 0.555 | 41.66 | 10.6 |
| 7.5 | 2.50 | 2.60 | 2.55 | 0.08 | -0.10 | 0.04 | 2.16 | 2.08 | 1.80 | -0.16 | 0.21 | -0.11 | 1.703 | 0.592 | 44.97 | 11.1 |
| 7.6 | 2.29 | 2.50 | 2.41 | 0.05 | -0.16 | 0.10 | 2.23 | 2.28 | 1.97 | -0.19 | 0.16 | -0.11 | 1.677 | 0.644 | 49.59 | 11.6 |
| 7.7 | 2.22 | 2.29 | 2.25 | 0.06 | -0.12 | 0.15 | 2.21 | 2.29 | 1.93 | -0.23 | 0.05 | -0.06 | 1.638 | 0.654 | 51.08 | 11.3 |
| 7.8 | 2.14 | 2.21 | 2.27 | 0.13 | 0.01 | 0.11 | 2.32 | 2.42 | 1.90 | -0.27 | 0.08 | 0.01 | 1.633 | 0.677 | 53.55 | 11.7 |
| 7.9 | 1.89 | 1.84 | 2.23 | 0.24 | 0.01 | 0.05 | 2.35 | 2.40 | 2.06 | -0.27 | 0.22 | -0.04 | 1.582 | 0.718 | 57.52 | 12.1 |
| 8.0 | 1.80 | 1.78 | 1.97 | 0.34 | -0.09 | 0.13 | 2.28 | 2.14 | 2.10 | -0.14 | 0.28 | -0.06 | 1.534 | 0.709 | 57.48 | 11.6 |
| 8.1 | 1.59 | 1.79 | 1.82 | 0.29 | -0.24 | 0.11 | 2.25 | 2.11 | 1.98 | 0.00 | 0.27 | 0.04 | 1.494 | 0.707 | 58.05 | 11.3 |
| 8.2 | 1.52 | 1.82 | 1.72 | 0.18 | -0.32 | 0.02 | 1.93 | 1.97 | 1.81 | 0.04 | 0.12 | -0.01 | 1.454 | 0.655 | 54.40 | 10.1 |
| 8.3 | 1.85 | 2.05 | 1.86 | 0.16 | -0.30 | 0.03 | 1.86 | 2.14 | 1.61 | -0.07 | -0.01 | -0.11 | 1.516 | 0.617 | 51.88 | 9.7 |
| 8.4 | 1.92 | 1.83 | 2.00 | 0.30 | -0.19 | 0.21 | 2.21 | 2.50 | 1.69 | -0.02 | -0.12 | -0.14 | 1.547 | 0.689 | 58.69 | 11.3 |
| 8.5 | 1.64 | 1.47 | 2.03 | 0.26 | -0.06 | 0.24 | 2.35 | 2.50 | 1.73 | 0.15 | -0.07 | 0.05 | 1.499 | 0.732 | 63.05 | 11.8 |
| 8.6 | 1.51 | 1.22 | 2.16 | 0.09 | -0.05 | 0.12 | 2.40 | 2.40 | 1.85 | 0.21 | -0.04 | 0.10 | 1.480 | 0.749 | 65.26 | 12.1 |
| 8.7 | 1.14 | 0.95 | 2.09 | -0.03 | 0.02 | 0.05 | 2.46 | 2.20 | 2.14 | 0.09 | 0.01 | 0.03 | 1.425 | 0.796 | 70.17 | 13.0 |
| 8.8 | 0.87 | 0.91 | 1.95 | 0.04 | 0.01 | 0.07 | 2.10 | 1.80 | 2.24 | -0.02 | 0.09 | -0.07 | 1.348 | 0.759 | 67.71 | 12.0 |
| 8.9 | 1.00 | 1.14 | 1.77 | 0.09 | -0.08 | 0.20 | 1.89 | 1.65 | 2.55 | -0.02 | 0.18 | -0.08 | 1.364 | 0.744 | 67.15 | 11.3 |
| 9.0 | 0.96 | 1.23 | 1.17 | 0.14 | -0.26 | 0.27 | 1.96 | 1.68 | 2.53 | 0.03 | 0.08 | 0.03 | 1.315 | 0.781 | 71.25 | 12.0 |
| 9.1 | 0.76 | 1.32 | 0.96 | 0.04 | -0.18 | 0.25 | 1.82 | 1.70 | 2.11 | 0.05 | -0.12 | 0.09 | 1.254 | 0.748 | 69.03 | 11.4 |
| 9.2 | 0.77 | 1.31 | 1.06 | 0.11 | 0.01 | 0.28 | 1.58 | 1.88 | 1.85 | -0.12 | -0.12 | 0.11 | 1.245 | 0.710 | 66.18 | 10.4 |
| 9.3 | 0.83 | 1.11 | 1.19 | 0.34 | 0.05 | 0.32 | 1.46 | 1.97 | 1.96 | 0.00 | 0.05 | 0.27 | 1.248 | 0.720 | 67.86 | 10.8 |
| 9.4 | 0.93 | 0.92 | 0.89 | 0.31 | -0.04 | 0.17 | 1.35 | 1.95 | 2.09 | 0.24 | 0.11 | 0.44 | 1.210 | 0.741 | 70.60 | 11.0 |
| 9.5 | 1.01 | 0.65 | 0.53 | 0.13 | -0.11 | -0.06 | 1.43 | 1.88 | 1.83 | 0.37 | 0.09 | 0.44 | 1.138 | 0.752 | 72.42 | 11.3 |
| 9.6 | 0.90 | 0.43 | 0.51 | -0.07 | -0.14 | -0.18 | 1.40 | 1.55 | 1.37 | 0.33 | 0.04 | 0.29 | 1.043 | 0.691 | 67.19 | 10.4 |
| 9.7 | 0.92 | 0.50 | 0.74 | -0.14 | -0.13 | -0.18 | 1.32 | 1.19 | 1.15 | 0.19 | -0.02 | 0.17 | 1.033 | 0.591 | 58.10 | 8.2 |
| 9.8 | 0.85 | 0.67 | 0.88 | -0.13 | -0.09 | -0.14 | 1.31 | 1.01 | 1.13 | 0.13 | -0.05 | 0.09 | 1.049 | 0.548 | 54.42 | 6.9 |
| 9.9 | 0.79 | 0.83 | 0.92 | -0.13 | -0.04 | -0.11 | 1.15 | 0.93 | 1.12 | 0.08 | -0.04 | 0.08 | 1.051 | 0.507 | 50.92 | 6.0 |
| 10.0 | 0.87 | 0.94 | 0.93 | -0.12 | -0.02 | -0.09 | 1.00 | 0.95 | 1.07 | 0.04 | 0.01 | 0.07 | 1.066 | 0.471 | 47.71 | 5.1 |
| 10.1 | 0.98 | 0.93 | 0.97 | -0.10 | -0.07 | -0.07 | 0.96 | 0.93 | 0.99 | 0.03 | 0.03 | 0.08 | 1.076 | 0.447 | 45.72 | 4.7 |
| 10.2 | 1.01 | 0.98 | 1.04 | -0.11 | -0.08 | -0.09 | 0.99 | 0.86 | 0.95 | -0.01 | -0.02 | 0.09 | 1.092 | 0.427 | 44.19 | 4.3 |
| 10.3 | 0.95 | 1.00 | 1.01 | -0.08 | -0.03 | -0.13 | 0.93 | 0.83 | 0.96 | -0.05 | -0.05 | 0.07 | 1.077 | 0.420 | 43.80 | 4.2 |
| 10.4 | 0.99 | 1.04 | 1.00 | -0.03 | 0.00 | -0.12 | 0.79 | 0.72 | 0.79 | -0.04 | 0.00 | 0.00 | 1.068 | 0.359 | 37.88 | 3.1 |
| 10.5 | 1.10 | 1.15 | 1.13 | -0.03 | -0.02 | -0.07 | 0.72 | 0.67 | 0.71 | -0.03 | 0.02 | -0.01 | 1.107 | 0.315 | 33.54 | 2.5 |
| 10.6 | 1.20 | 1.22 | 1.22 | -0.02 | -0.02 | -0.07 | 0.69 | 0.64 | 0.67 | -0.03 | 0.02 | 0.00 | 1.138 | 0.293 | 31.44 | 2.3 |
| 10.7 | 1.32 | 1.31 | 1.32 | -0.02 | -0.02 | -0.05 | 0.67 | 0.60 | 0.65 | -0.03 | 0.01 | -0.01 | 1.180 | 0.271 | 29.37 | 2.2 |
| 10.8 | 1.43 | 1.43 | 1.40 | -0.02 | 0.00 | -0.04 | 0.74 | 0.59 | 0.67 | -0.05 | 0.01 | -0.01 | 1.223 | 0.273 | 29.87 | 2.5 |
| 10.9 | 1.46 | 1.54 | 1.45 | 0.01 | 0.04 | -0.03 | 0.84 | 0.63 | 0.69 | -0.04 | 0.04 | -0.02 | 1.252 | 0.287 | 31.69 | 2.9 |
| 11.0 | 1.41 | 1.61 | 1.51 | 0.02 | 0.02 | -0.01 | 0.89 | 0.68 | 0.67 | -0.03 | 0.13 | 0.00 | 1.265 | 0.296 | 32.95 | 3.1 |
| 11.1 | 1.39 | 1.69 | 1.61 | 0.02 | -0.07 | -0.01 | 0.86 | 0.73 | 0.69 | -0.01 | 0.15 | 0.03 | 1.284 | 0.295 | 33.24 | 3.3 |
| 11.2 | 1.39 | 1.76 | 1.66 | 0.00 | -0.13 | -0.04 | 0.80 | 0.81 | 0.75 | -0.02 | 0.10 | 0.02 | 1.302 | 0.303 | 34.38 | 3.5 |
| 11.3 | 1.49 | 1.81 | 1.71 | 0.02 | -0.14 | -0.04 | 0.74 | 0.89 | 0.77 | -0.05 | 0.05 | 0.00 | 1.327 | 0.302 | 34.58 | 3.7 |
| 11.4 | 1.63 | 1.85 | 1.79 | 0.03 | -0.12 | -0.01 | 0.80 | 1.04 | 0.84 | -0.02 | 0.01 | -0.02 | 1.365 | 0.327 | 37.75 | 4.2 |
| 11.5 | 1.67 | 1.78 | 1.80 | 0.04 | -0.11 | 0.01 | 0.95 | 1.21 | 0.96 | -0.06 | 0.01 | 0.02 | 1.375 | 0.377 | 43.99 | 4.9 |
| 11.6 | 1.60 | 1.61 | 1.75 | 0.11 | -0.12 | -0.02 | 1.02 | 1.26 | 1.00 | -0.03 | 0.00 | 0.01 | 1.349 | 0.406 | 47.73 | 5.1 |
| 11.7 | 1.56 | 1.51 | 1.74 | 0.09 | -0.10 | 0.01 | 1.06 | 1.22 | 1.00 | 0.04 | -0.03 | 0.00 | 1.330 | 0.409 | 48.56 | 5.0 |
| 11.8 | 1.50 | 1.46 | 1.80 | 0.06 | -0.07 | 0.01 | 1.04 | 1.13 | 1.01 | 0.04 | -0.03 | 0.02 | 1.323 | 0.401 | 47.93 | 4.8 |
| 11.9 | 1.50 | 1.49 | 1.84 | 0.08 | -0.06 | 0.04 | 1.01 | 1.07 | 1.10 | 0.05 | -0.04 | 0.03 | 1.330 | 0.398 | 48.05 | 4.8 |
| 12.0 | 1.53 | 1.54 | 1.83 | 0.06 | -0.03 | 0.03 | 0.99 | 1.04 | 1.19 | 0.07 | -0.02 | 0.09 | 1.340 | 0.400 | 48.70 | 4.9 |
| 12.5 | 1.43 | 1.59 | 1.49 | -0.02 | -0.11 | -0.09 | 1.41 | 1.35 | 1.49 | 0.13 | 0.03 | -0.03 | 1.336 | 0.530 | 67.17 | 6.9 |
| 13.0 | 1.12 | 1.26 | 1.19 | -0.13 | -0.20 | -0.01 | 1.15 | 1.33 | 1.28 | -0.08 | 0.02 | -0.01 | 1.208 | 0.520 | 68.47 | 6.2 |
| 13.5 | 1.28 | 1.20 | 1.14 | 0.03 | -0.18 | 0.01 | 1.02 | 1.09 | 1.10 | -0.09 | -0.11 | -0.03 | 1.188 | 0.451 | 61.70 | 4.8 |
| 14.0 | 1.31 | 1.20 | 1.18 | 0.02 | -0.03 | -0.02 | 1.01 | 1.04 | 1.04 | -0.01 | -0.21 | 0.03 | 1.191 | 0.432 | 61.29 | 4.5 |
| 14.5 | 1.29 | 1.32 | 1.29 | 0.06 | 0.05 | 0.00 | 1.06 | 1.06 | 1.04 | 0.02 | -0.13 | -0.01 | 1.218 | 0.432 | 63.48 | 4.6 |
| 15.0 | 1.36 | 1.21 | 1.22 | -0.01 | 0.05 | 0.00 | 1.01 | 1.08 | 1.01 | 0.05 | -0.07 | 0.05 | 1.204 | 0.430 | 65.32 | 4.5 |
| 15.5 | 1.24 | 1.14 | 1.27 | 0.02 | 0.07 | -0.04 | 1.05 | 1.11 | 0.98 | 0.01 | -0.05 | 0.06 | 1.187 | 0.441 | 69.26 | 4.7 |
| 16.0 | 1.28 | 1.19 | 1.37 | 0.04 | 0.04 | -0.03 | 0.97 | 1.04 | 0.98 | 0.03 | -0.02 | 0.00 | 1.204 | 0.414 | 67.16 | 4.3 |
| 16.5 | 1.25 | 1.13 | 1.30 | -0.01 | 0.06 | -0.06 | 1.03 | 1.05 | 1.13 | 0.01 | 0.00 | -0.02 | 1.195 | 0.448 | 74.87 | 4.8 |
| 17.0 | 1.24 | 1.15 | 1.20 | -0.02 | 0.03 | -0.04 | 1.05 | 1.03 | 1.17 | 0.03 | -0.01 | -0.07 | 1.186 | 0.456 | 78.53 | 4.9 |
| 17.5 | 1.13 | 1.11 | 1.04 | -0.03 | 0.03 | 0.04 | 1.06 | 1.04 | 1.13 | 0.01 | 0.02 | -0.02 | 1.146 | 0.469 | 83.27 | 5.0 |
| 18.0 | 1.15 | 1.11 | 1.18 | -0.06 | 0.02 | 0.01 | 1.05 | 1.03 | 1.04 | -0.02 | 0.02 | -0.01 | 1.161 | 0.447 | 81.61 | 4.7 |
| 18.5 | 1.10 | 1.11 | 1.04 | 0.01 | 0.04 | 0.01 | 1.09 | 1.00 | 1.08 | -0.01 | 0.02 | -0.01 | 1.138 | 0.464 | 86.92 | 4.9 |
| 19.0 | 1.08 | 1.10 | 1.06 | 0.00 | 0.00 | -0.01 | 1.06 | 1.02 | 1.07 | -0.03 | 0.02 | -0.01 | 1.137 | 0.462 | 88.92 | 4.9 |
| 19.5 | 1.08 | 1.09 | 1.03 | 0.00 | -0.01 | 0.02 | 1.09 | 1.03 | 1.10 | -0.02 | -0.01 | 0.00 | 1.136 | 0.473 | 93.40 | 5.1 |
| 20.0 | 0.97 | 1.00 | 1.01 | 0.00 | -0.01 | 0.00 | 1.03 | 1.07 | 1.05 | -0.03 | 0.01 | 0.02 | 1.105 | 0.475 | 96.23 | 5.1 |
| 20.5 | 1.05 | 0.97 | 0.98 | 0.04 | -0.01 | 0.00 | 1.01 | 1.03 | 1.04 | -0.02 | 0.01 | 0.00 | 1.102 | 0.466 | 96.73 | 4.9 |
| 21.0 | 0.92 | 0.99 | 0.95 | 0.05 | -0.03 | 0.02 | 1.06 | 1.04 | 1.06 | 0.00 | 0.00 | -0.02 | 1.089 | 0.484 | 102.92 | 5.3 |
| 21.5 | 0.92 | 0.94 | 0.87 | 0.03 | -0.03 | 0.01 | 1.09 | 1.09 | 1.08 | 0.02 | -0.02 | -0.01 | 1.079 | 0.504 | 109.73 | 5.7 |
| 22.0 | 0.85 | 0.83 | 0.82 | 0.04 | -0.01 | 0.02 | 1.04 | 1.03 | 1.02 | 0.02 | -0.01 | 0.02 | 1.039 | 0.495 | 110.48 | 5.6 |
| 22.5 | 0.73 | 0.75 | 0.75 | 0.02 | -0.01 | 0.01 | 1.11 | 1.11 | 1.11 | 0.02 | -0.02 | 0.04 | 1.020 | 0.543 | 123.92 | 6.8 |
| 23.0 | 0.68 | 0.69 | 0.65 | 0.02 | 0.00 | -0.02 | 1.01 | 0.99 | 0.96 | 0.01 | -0.01 | 0.02 | 0.967 | 0.510 | 118.90 | 6.3 |
| 23.5 | 0.66 | 0.64 | 0.61 | 0.01 | 0.01 | -0.02 | 1.03 | 1.05 | 0.98 | 0.03 | 0.00 | 0.01 | 0.958 | 0.532 | 126.81 | 6.9 |
| 24.0 | 0.67 | 0.62 | 0.62 | -0.02 | -0.01 | 0.00 | 0.93 | 0.94 | 0.88 | 0.01 | 0.00 | -0.01 | 0.936 | 0.491 | 119.38 | 6.1 |
| 24.5 | 0.64 | 0.61 | 0.64 | -0.03 | -0.01 | -0.02 | 0.90 | 0.89 | 0.88 | 0.02 | 0.01 | 0.02 | 0.926 | 0.479 | 119.00 | 6.0 |
| 25.0 | 0.67 | 0.69 | 0.73 | -0.03 | -0.02 | -0.06 | 0.88 | 0.92 | 0.90 | -0.01 | -0.01 | -0.02 | 0.958 | 0.469 | 118.81 | 5.5 |

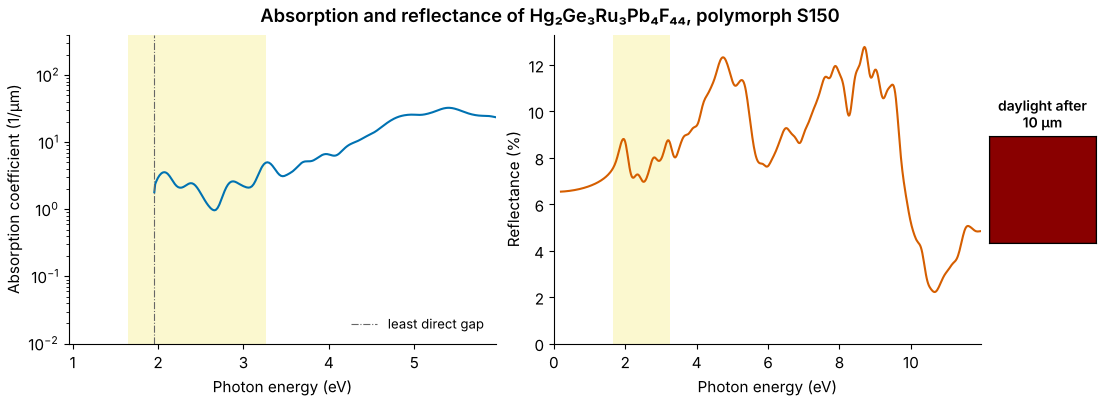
The absorption coefficient of the mean permittivity (left), and the reflectance face on as a mean over polarisations, smoothed by 0.05 eV (middle), moved up by 0.64 eV to HSE06's gap. Yellow marks the visible range. The square is the colour of daylight after 10 µm of the crystal, with no loss to reflection.

Daylight that has passed 10 µm of the crystal has the CIELAB coordinates L* 22, a* 66, b* 39, which is dark red. With no shift it has L* 0, a* 0, b* 0, which is black. Daylight and the eye are the CIE's standards, D65 and the observer of 1931.

These are the most prominent peaks of the mean ε₂ between bands below 12 eV, after smoothing by 0.1 eV. The shares are those of the transitions within 0.25 eV of each, by the shells on which they start and end.

| Energy (eV) | ε₂ | Largest shares |
| --- | --- | --- |
| 2.10 | 0.46 | Ru d → Ru d 30%, Ru d → F p 21% and F p → Ru d 12% |
| 5.32 | 1.95 | F p → Ru d 44%, F p → F p 29% and F p → Pb s 14% |
| 7.88 | 2.22 | F p → Ru d 33% and F p → F p 27% |
| 8.62 | 2.21 | F p → Ru d 28% and F p → F p 25% |

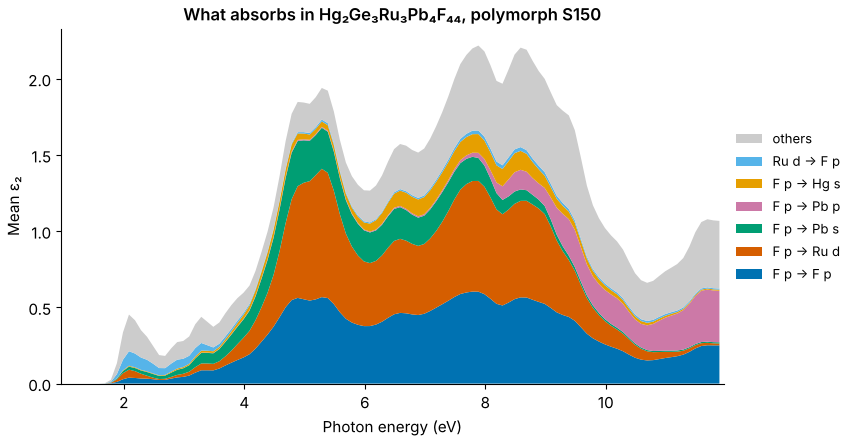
The mean ε₂, moved up by 0.64 eV to HSE06's gap, smoothed by 0.1 eV and split by the shells on which its transitions start and end. The shares are those at the coarser mesh's points, by the states' weights in the atoms' spheres.

#### Energy loss and films

A fast electron loses energy in proportion to −Im(1/ε), which peaks at a plasmon, where ε₁ passes through zero. A peak at which ε₁ stays far from zero comes from transitions between bands, and the main plasmon can lie above the range shown. Local fields, which are left out, move such peaks, and transitions above 30 eV count here only by their static part. The curve is highest near the end of its range, and isn't reliable there, since local fields can damp such a rise strongly and the calculated bands are running out.

A free-standing film of thickness d passes the share |(1 − r²) e^(iδ) / (1 − r² e^(2iδ))|² of the light, with r = (√ε − 1)/(√ε + 1) and δ = 2π √ε d/λ. The table gives it in %, for the mean permittivity.

| Wavelength (nm) | 50 nm | 200 nm | 1000 nm |
| --- | --- | --- | --- |
| 193 | 21.8 | 0.3 | 0.0 |
| 248 | 24.4 | 0.5 | 0.0 |
| 355 | 62.8 | 48.4 | 3.5 |
| 405 | 66.6 | 56.7 | 10.4 |
| 486 | 74.5 | 60.7 | 23.6 |
| 589 | 67.8 | 43.9 | 2.8 |
| 656 | 79.8 | 94.3 | 73.2 |
| 1064 | 93.1 | 79.5 | 88.7 |
| 1550 | 96.6 | 77.2 | 91.1 |
| 2500 | 98.7 | 85.4 | 80.5 |

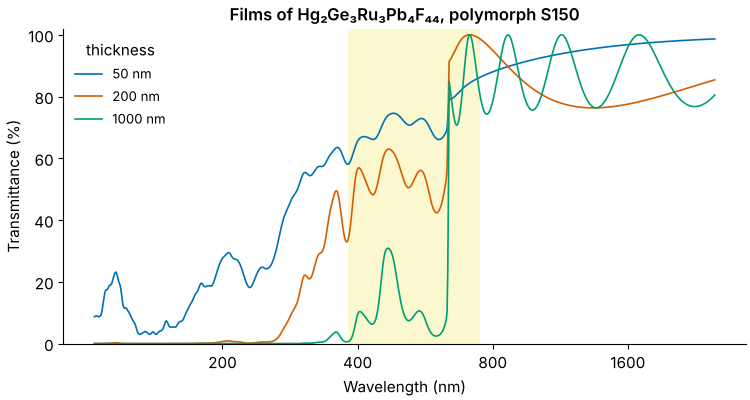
The transmittance of free-standing films of fine grains, with their interference fringes, moved up by 0.64 eV to HSE06's gap. Yellow marks the visible range.

#### Refractive index

Under the gap the principal indices are the roots of the tensor's eigenvalues, and the birefringence is the greatest less the least. The lattice's part, which lowers the index in the infrared, is left out.

| Wavelength (nm) | Least | Middle | Greatest | Mean | Birefringence |
| --- | --- | --- | --- | --- | --- |
| 1064 | 1.663 | 1.708 | 1.764 | 1.712 | 0.101 |
| 1550 | 1.655 | 1.696 | 1.741 | 1.697 | 0.085 |
| 2500 | 1.651 | 1.690 | 1.730 | 1.691 | 0.079 |
| 5000 | 1.649 | 1.688 | 1.726 | 1.688 | 0.076 |

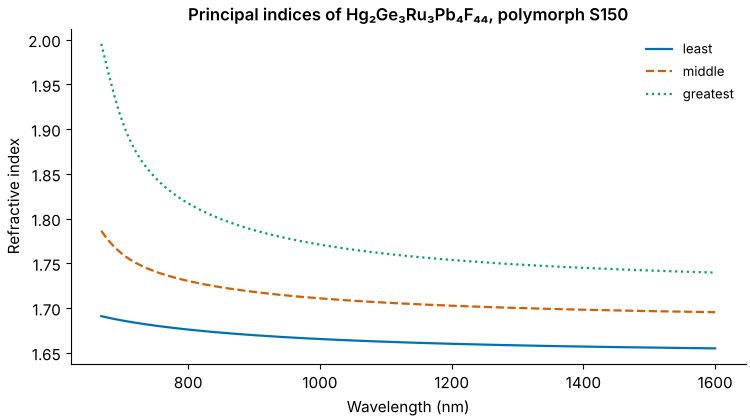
The three principal refractive indices where the crystal doesn't absorb by direct transitions, moved up by 0.64 eV to HSE06's gap. The lattice's part is left out.

Up to 1.47 eV the mean permittivity fits Sellmeier's form n² = 2.4832 + 0.3628 λ²/(λ² − 0.21594), with λ in µm, and misses by 2.8e-04 as a root mean square. From it come the group index, n − λ dn/dλ, and the dispersion of the group velocity, λ³/(2πc²) d²n/dλ². The lattice's part, which turns the dispersion negative in the infrared, is left out.

| Wavelength (nm) | Index | Group index | Dispersion (fs²/mm) |
| --- | --- | --- | --- |
| 1064 | 1.712 | 1.774 | 454 |
| 1550 | 1.698 | 1.721 | 215 |
| 2500 | 1.691 | 1.699 | 111 |

#### As a solar absorber

A film of thickness d with a mirror behind it absorbs the share 1 − exp(−2αd) of each energy in the standard spectrum AM1.5G (ASTM G173, 1000 W/m²), which gives its short-circuit current J. Its dark current is taken as the emission of a perfect absorber with its gap of 1.9511 eV, without spin–orbit coupling, at 300 K: J₀ = 2πq (kT)³ (x² + 2x + 2) exp(−x)/(h³c²) = 2.67e-27 mA/cm², with q the electron's charge and x the gap over kT. So a weak edge lowers the current, and isn't allowed to raise the open-circuit voltage, V = kT ln(J/J₀ + 1)/q. The efficiency is the greatest power on the diode's curve, J × V × the fill factor, over the sunlight's. All the sunlight above the gap would give 15.7 mA/cm² and 23.9%, which is Shockley and Queisser's limit. Defects, reflection and transport are left out.

| Thickness (nm) | J (mA/cm²) | Share of the light above the gap (%) | V (V) | Fill factor | Efficiency (%) |
| --- | --- | --- | --- | --- | --- |
| 50 | 3.37 | 21 | 1.613 | 0.919 | 5.0 |
| 100 | 5.94 | 38 | 1.628 | 0.919 | 8.9 |
| 200 | 9.44 | 60 | 1.640 | 0.920 | 14.2 |
| 500 | 13.75 | 88 | 1.650 | 0.920 | 20.9 |
| 1000 | 15.23 | 97 | 1.652 | 0.920 | 23.1 |
| 2000 | 15.56 | 99 | 1.653 | 0.920 | 23.7 |
| 5000 | 15.59 | 99 | 1.653 | 0.920 | 23.7 |

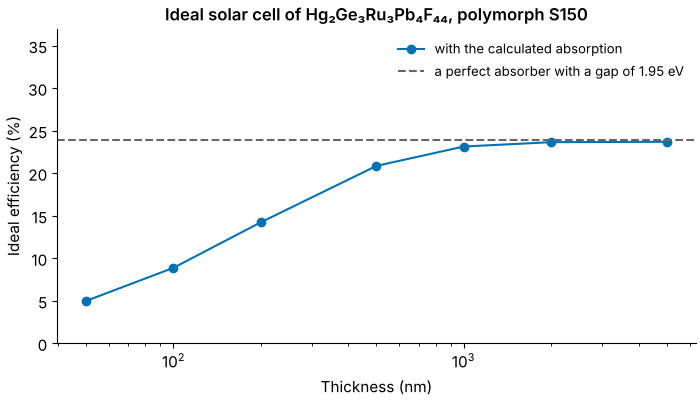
An ideal solar cell's efficiency against the film's thickness, with two passes of the light and a perfect absorber's dark current.

#### Error bars

Each value was found again from the coarser mesh's spectrum, and with the gap raised by its own error bar. Its error bar is the root of the sum of the two changes' squares. That covers the sampling of the Brillouin zone alone. The last column has each value with r²SCAN+rVV10+U's own gap, and so shows how much it hangs on the functional. Neither covers excitons, local fields or the lattice's motion.

|  | Finer mesh | Coarser mesh | Gap raised by its error bar | ± | With no shift |
| --- | --- | --- | --- | --- | --- |
| Mean electronic permittivity after the shift | 2.846 | 2.844 | 2.844 | 0.002 | 3.033 |
| Least principal permittivity | 2.718 | 2.710 | 2.717 | 0.008 | 2.865 |
| Greatest principal permittivity | 2.973 | 3.002 | 2.971 | 0.028 | 3.215 |
| Mean index at 1064 nm | 1.7116 | 1.7138 | 1.7110 | 0.0022 | 1.8275 |
| Birefringence at 1064 nm without local fields | 0.1007 | 0.1199 | 0.1002 | 0.0193 | 0.2529 |
| Energy at which absorption first reaches 1 per µm (eV) | 1.956 | 1.956 | 1.968 | 0.012 | 1.332 |
| Absorption 0.5 eV above the least direct gap (1/µm) | 2.12 | 2.86 | 2.12 | 0.74 | 1.55 |
| Absorption 1 eV above the least direct gap (1/µm) | 2.37 | 1.78 | 2.37 | 0.59 | 1.83 |
| Ideal solar efficiency of a 500 nm film (%) | 20.86 | 18.85 | 20.63 | 2.03 | 26.87 |
| Ideal solar efficiency of a 2 µm film (%) | 23.65 | 23.15 | 23.50 | 0.53 | 33.00 |
| Solar limit of a perfect absorber with the same gap (%) | 23.88 | 23.88 | 23.74 | 0.14 | 33.35 |
| Reflectance at 589 nm (%) | 7.65 | 5.92 | 7.72 | 1.73 | 8.26 |

The error bar of HSE06's gaps is the 0.0062 eV between its two meshes, and covers the mesh alone.

#### Limits

The shift rests on HSE06. Another hybrid can give another gap, which the error bars don't cover.

Local fields differ between the axes, so they can change the birefringence by far more than its error bar here. A self-consistent response to a field includes them, and this spectrum doesn't.

Gaussians at a few k-points give the absorption just above the edge as separate bumps, and what they spill under the least direct gap is cut from ε₂ but kept in ε₁. So the onset and any thin film's efficiency are rough.

Transitions within an open shell (d–d or f–f), which are weak but can set a crystal's colour, aren't described by independent electrons. Nor are the multiplets and the pull of a hole left in such a shell, so an edge that starts on one is rough.



Further known sources of error: the limited number of empty bands.

## Carrier masses of Hg2Ge3Ru3Pb4F44 (S150)

The bands are VASP's, in r²SCAN, with a Hubbard U where the polymorph has one.

The values are those of state S150, which stands for the polymorph.

### The bands

The cell, in Å, is the one relaxed in r²SCAN+rVV10, with 56 atoms. Tensors below are in its Cartesian frame, directions in square brackets are the nearest short multiples of its vectors, within 8°, and k-points are fractions of its reciprocal vectors.

```
    7.7204     0.0814     0.0020
    1.7887     8.0771    -0.0280
    2.4277     0.3889    12.4671
```

The density was found in r²SCAN+U without spin–orbit coupling, in VASP, with plane waves to 500 eV on a 4×3×2 mesh. rVV10, which serves the forces, is left out. U − J is 2.1 eV on Ru d, as fixed by matching HSE06's moment in this compound. The moments were started opposed, as in the lowest of the calculated orders that fit this cell, and the cell ended with 2.0 μB. That state is kept at every temperature. That parts the two spins' edges by 733 meV for holes and 71 meV for electrons. Once heat disorders the moments both spins would count alike, which can double a band's effective density of states and add up to (k/e) ln 2 to the size of its Seebeck coefficient.

VASP printed these iterations, with the energy, its change and the residuals:

```
       N       E                     dE             d eps       ncg     rms          rms(c)
DAV:   1     0.129271450354E+05    0.12927E+05   -0.21413E+05 23875   0.290E+03
DAV:   2     0.290660344525E+04   -0.10021E+05   -0.93812E+04 18880   0.122E+03
DAV:   3    -0.204942553103E+03   -0.31115E+04   -0.28820E+04 20420   0.583E+02
DAV:   4    -0.890864398603E+03   -0.68592E+03   -0.66606E+03 30430   0.317E+02
DAV:   5    -0.944296909476E+03   -0.53433E+02   -0.52586E+02 33450   0.107E+02
DAV:   6    -0.946564205230E+03   -0.22673E+01   -0.22481E+01 33630   0.228E+01    0.785E+01
DAV:   7    -0.692871066177E+03    0.25369E+03   -0.14409E+02 29070   0.557E+01    0.488E+01
DAV:   8    -0.690786021259E+03    0.20850E+01   -0.26613E+01 31970   0.272E+01    0.390E+01
DAV:   9    -0.689804761215E+03    0.98126E+00   -0.17740E+01 32970   0.357E+01    0.209E+01
DAV:  10    -0.690729478073E+03   -0.92472E+00   -0.50946E+00 30060   0.107E+01    0.116E+01
DAV:  11    -0.690693151541E+03    0.36327E-01   -0.16542E+00 25420   0.101E+01    0.253E+00
DAV:  12    -0.690687090855E+03    0.60607E-02   -0.56597E-01 31470   0.443E+00    0.200E+00
DAV:  13    -0.690687783266E+03   -0.69241E-03   -0.53479E-02 31720   0.113E+00    0.125E+00
DAV:  14    -0.690686969344E+03    0.81392E-03   -0.58848E-03 30870   0.644E-01    0.728E-01
DAV:  15    -0.690686441750E+03    0.52759E-03   -0.63037E-03 29930   0.650E-01    0.261E-01
DAV:  16    -0.690686375189E+03    0.66561E-04   -0.32971E-03 30590   0.343E-01    0.143E-01
DAV:  17    -0.690686342439E+03    0.32750E-04   -0.61974E-04 18730   0.133E-01    0.116E-01
DAV:  18    -0.690686137663E+03    0.20478E-03   -0.14531E-04 13490   0.293E-01    0.618E-02
DAV:  19    -0.690686108322E+03    0.29341E-04   -0.88490E-04 22190   0.183E-01    0.392E-02
DAV:  20    -0.690686125924E+03   -0.17602E-04   -0.30106E-04 12340   0.105E-01    0.293E-02
DAV:  21    -0.690686115315E+03    0.10610E-04   -0.52962E-05 11450   0.100E-01
   1 F= -.69068612E+03 E0= -.69068612E+03  d E =-.757694E-67  mag=     1.9994
```

Transport needs the bands' slopes within a few kT of each edge, which a uniform mesh smooths over where a valley is narrow. So the levels were found on a 6×6×4 mesh. No band bends sharply enough near an edge to need a finer spacing there. The mesh has 76 distinct k-points. 9 valence and 14 conduction levels come within 1.2 eV of the edges, and BoltzTraP2 fitted each by a Fourier series that reaches 92 Å in real space. The density, the levels and the fit took 7836 s on 60 CPUs (Intel Xeon).

These are the levels in eV that VASP returned at those k-points, beginning with the nearest to either edge. V1 is the highest valence level and C1 the lowest conduction level.

| k | V3 | V2 | V1 | C1 | C2 | C3 |
| --- | --- | --- | --- | --- | --- | --- |
| (0, 0.5, 0.5) | −1.2105 | −1.1388 | −0.3950 | 0.9688 | 1.0795 | 1.0864 |
| (0, 0, 0) | −1.2227 | −1.1352 | −0.4012 | 0.9249 | 0.9958 | 1.0459 |
| (0, 0.333, 0.5) | −1.2132 | −1.1381 | −0.3965 | 0.9622 | 1.0675 | 1.0753 |
| (0, 0.333, −0.25) | −1.2136 | −1.1387 | −0.3975 | 0.9621 | 1.0703 | 1.0790 |
| (0, 0.5, 0.25) | −1.2106 | −1.1402 | −0.3975 | 0.9668 | 1.0797 | 1.0911 |
| (0.167, −0.333, 0.5) | −1.2164 | −1.1391 | −0.3988 | 0.9761 | 1.1060 | 1.1172 |
| (0, 0.167, −0.25) | −1.2193 | −1.1361 | −0.3993 | 0.9450 | 1.0369 | 1.0579 |
| (0, 0.333, 0.25) | −1.2134 | −1.1397 | −0.3994 | 0.9574 | 1.0553 | 1.0758 |
| (0, 0.167, 0.5) | −1.2190 | −1.1363 | −0.3998 | 0.9467 | 1.0445 | 1.0592 |
| (0.167, 0.5, 0.5) | −1.2125 | −1.1403 | −0.3998 | 0.9712 | 1.1267 | 1.1324 |
| (0, 0.5, 0) | −1.2110 | −1.1418 | −0.4002 | 0.9649 | 1.0798 | 1.0958 |
| (0.167, 0.5, −0.25) | −1.2128 | −1.1414 | −0.4003 | 0.9723 | 1.1288 | 1.1313 |
| (0, 0.333, 0) | −1.2138 | −1.1404 | −0.4004 | 0.9574 | 1.0577 | 1.0795 |
| (0.167, −0.167, 0.5) | −1.2218 | −1.1375 | −0.4004 | 0.9704 | 1.0812 | 1.0942 |
| (0.167, −0.333, −0.25) | −1.2166 | −1.1409 | −0.4008 | 0.9750 | 1.1007 | 1.1104 |
| (0, 0.167, 0) | −1.2197 | −1.1371 | −0.4009 | 0.9372 | 1.0157 | 1.0547 |
| (0.167, −0.167, 0.25) | −1.2219 | −1.1374 | −0.4013 | 0.9690 | 1.0795 | 1.0864 |
| (0, 0, 0.25) | −1.2225 | −1.1352 | −0.4014 | 0.9316 | 1.0135 | 1.0494 |
| (0, 0.167, 0.25) | −1.2193 | −1.1372 | −0.4014 | 0.9392 | 1.0226 | 1.0558 |
| (0.167, −0.333, 0.25) | −1.2166 | −1.1402 | −0.4015 | 0.9741 | 1.1107 | 1.1170 |
| (0, 0, 0.5) | −1.2223 | −1.1352 | −0.4016 | 0.9380 | 1.0334 | 1.0534 |
| (0.167, 0.333, −0.25) | −1.2144 | −1.1401 | −0.4019 | 0.9629 | 1.1168 | 1.1289 |
| (0.167, 0.333, 0.5) | −1.2140 | −1.1399 | −0.4024 | 0.9620 | 1.1133 | 1.1294 |
| (0.167, 0, 0.25) | −1.2235 | −1.1364 | −0.4029 | 0.9553 | 1.0618 | 1.0748 |
| (0.167, 0.5, 0.25) | −1.2123 | −1.1422 | −0.4029 | 0.9686 | 1.1224 | 1.1377 |
| (0.167, −0.167, −0.25) | −1.2224 | −1.1391 | −0.4030 | 0.9654 | 1.0751 | 1.0760 |
| (0.167, 0, 0.5) | −1.2237 | −1.1367 | −0.4033 | 0.9585 | 1.0820 | 1.0825 |
| (0.167, 0.5, 0) | −1.2125 | −1.1432 | −0.4034 | 0.9697 | 1.1269 | 1.1341 |
| (0.167, −0.333, 0) | −1.2168 | −1.1419 | −0.4035 | 0.9730 | 1.1056 | 1.1101 |
| (0.167, 0.333, 0) | −1.2140 | −1.1418 | −0.4037 | 0.9594 | 1.1001 | 1.1283 |
| (0.167, −0.167, 0) | −1.2225 | −1.1390 | −0.4039 | 0.9639 | 1.0677 | 1.0746 |
| (0.167, 0.167, −0.25) | −1.2204 | −1.1380 | −0.4041 | 0.9532 | 1.0814 | 1.1028 |
| (0.167, 0.167, 0) | −1.2200 | −1.1385 | −0.4042 | 0.9486 | 1.0583 | 1.0948 |
| (0.167, 0.167, 0.5) | −1.2199 | −1.1380 | −0.4042 | 0.9553 | 1.0915 | 1.1041 |
| (0.167, 0.333, 0.25) | −1.2136 | −1.1416 | −0.4042 | 0.9585 | 1.0971 | 1.1285 |
| (0.167, 0, 0) | −1.2242 | −1.1371 | −0.4043 | 0.9492 | 1.0426 | 1.0714 |
| (0.167, 0.167, 0.25) | −1.2196 | −1.1385 | −0.4043 | 0.9509 | 1.0672 | 1.0961 |
| (0.167, 0, −0.25) | −1.2245 | −1.1375 | −0.4047 | 0.9526 | 1.0605 | 1.0786 |
| (0.333, −0.167, 0.5) | −1.2259 | −1.1334 | −0.4070 | 0.9916 | 1.1565 | 1.1925 |
| (0.333, −0.333, 0.5) | −1.2206 | −1.1353 | −0.4079 | 0.9886 | 1.1741 | 1.2181 |
| (0.333, 0, 0.5) | −1.2272 | −1.1328 | −0.4082 | 0.9881 | 1.1543 | 1.1787 |
| (0.333, −0.333, −0.25) | −1.2209 | −1.1367 | −0.4082 | 0.9896 | 1.1648 | 1.2212 |
| (0.333, −0.167, −0.25) | −1.2262 | −1.1354 | −0.4087 | 0.9910 | 1.1470 | 1.1788 |
| (0.333, 0, 0.25) | −1.2272 | −1.1328 | −0.4089 | 0.9883 | 1.1417 | 1.1590 |
| (0.333, 0.5, −0.25) | −1.2166 | −1.1372 | −0.4093 | 0.9844 | 1.1758 | 1.2407 |
| (0.333, −0.167, 0.25) | −1.2259 | −1.1342 | −0.4093 | 0.9911 | 1.1507 | 1.1822 |
| (0.333, 0.167, 0.25) | −1.2232 | −1.1345 | −0.4101 | 0.9818 | 1.1632 | 1.1729 |
| (0.333, 0.5, 0.5) | −1.2164 | −1.1369 | −0.4101 | 0.9832 | 1.1802 | 1.2372 |
| (0.333, 0.167, 0.5) | −1.2234 | −1.1345 | −0.4105 | 0.9823 | 1.1739 | 1.1981 |
| (0.333, 0, −0.25) | −1.2276 | −1.1346 | −0.4106 | 0.9858 | 1.1490 | 1.1569 |
| (0.333, −0.333, 0.25) | −1.2205 | −1.1369 | −0.4106 | 0.9877 | 1.1743 | 1.2162 |
| (0.333, 0.5, 0) | −1.2162 | −1.1389 | −0.4108 | 0.9836 | 1.1769 | 1.2342 |
| (0.333, −0.333, 0) | −1.2207 | −1.1383 | −0.4109 | 0.9886 | 1.1651 | 1.2169 |
| (0.333, 0.333, 0) | −1.2174 | −1.1375 | −0.4110 | 0.9797 | 1.1803 | 1.2052 |
| (0.333, 0.333, −0.25) | −1.2179 | −1.1366 | −0.4110 | 0.9805 | 1.1813 | 1.2235 |
| (0.333, −0.167, 0) | −1.2260 | −1.1363 | −0.4111 | 0.9906 | 1.1417 | 1.1688 |
| (0.333, 0, 0) | −1.2276 | −1.1346 | −0.4113 | 0.9858 | 1.1365 | 1.1396 |
| (0.333, 0.333, 0.25) | −1.2172 | −1.1374 | −0.4113 | 0.9794 | 1.1806 | 1.2076 |
| (0.333, 0.333, 0.5) | −1.2177 | −1.1365 | −0.4113 | 0.9802 | 1.1816 | 1.2261 |
| (0.333, 0.167, 0) | −1.2235 | −1.1353 | −0.4114 | 0.9801 | 1.1582 | 1.1637 |
| (0.5, 0, 0.5) | −1.2289 | −1.1279 | −0.4114 | 0.9991 | 1.1877 | 1.2102 |
| (0.333, 0.5, 0.25) | −1.2160 | −1.1385 | −0.4116 | 0.9823 | 1.1814 | 1.2289 |
| (0.333, 0.167, −0.25) | −1.2237 | −1.1353 | −0.4118 | 0.9806 | 1.1758 | 1.1804 |
| (0.5, 0.167, 0.5) | −1.2261 | −1.1291 | −0.4124 | 0.9969 | 1.1901 | 1.2164 |
| (0.5, 0.167, 0.25) | −1.2263 | −1.1300 | −0.4129 | 0.9978 | 1.1797 | 1.2180 |
| (0.5, 0, 0.25) | −1.2289 | −1.1294 | −0.4133 | 0.9993 | 1.1764 | 1.2003 |
| (0.5, 0.333, 0.25) | −1.2205 | −1.1320 | −0.4139 | 0.9935 | 1.1829 | 1.2334 |
| (0.5, 0.333, 0.5) | −1.2205 | −1.1316 | −0.4145 | 0.9927 | 1.1869 | 1.2342 |
| (0.5, 0.167, −0.25) | −1.2261 | −1.1308 | −0.4149 | 0.9963 | 1.1878 | 1.2142 |
| (0.5, 0.5, 0) | −1.2174 | −1.1338 | −0.4151 | 0.9916 | 1.1817 | 1.2426 |
| (0.5, 0.333, 0) | −1.2203 | −1.1331 | −0.4152 | 0.9933 | 1.1830 | 1.2317 |
| (0.5, 0.167, 0) | −1.2263 | −1.1317 | −0.4153 | 0.9971 | 1.1769 | 1.2127 |
| (0.5, 0.5, 0.25) | −1.2174 | −1.1332 | −0.4153 | 0.9911 | 1.1829 | 1.2431 |
| (0.5, 0, 0) | −1.2293 | −1.1310 | −0.4154 | 0.9993 | 1.1663 | 1.1843 |
| (0.5, 0.5, 0.5) | −1.2177 | −1.1328 | −0.4156 | 0.9906 | 1.1841 | 1.2435 |
| (0.5, 0.333, −0.25) | −1.2204 | −1.1327 | −0.4158 | 0.9924 | 1.1872 | 1.2323 |

BoltzTraP2 returned −0.3950 eV for the valence band's top and 0.9249 eV for the conduction band's bottom. Their difference is a gap of 1.320 eV, against 0.720 eV in the run that relaxed the cell, which had rVV10 and other settings, and no Hubbard term. The gap is left as it is, with no hybrid's correction.

A series can swing between its points, so 40 further k-points beside the edges were calculated and kept out of the fit:

| k | V1 calculated | V1 fitted | C1 calculated | C1 fitted |
| --- | --- | --- | --- | --- |
| (0.005, −0.012, −0.011) | −0.4012 | −0.4012 | 0.9250 | 0.9250 |
| (−0.026, −0.009, 0.028) | −0.4013 | −0.4013 | 0.9257 | 0.9257 |
| (−0.016, 0.032, −0.071) | −0.4011 | −0.4011 | 0.9269 | 0.9271 |
| (−0.068, 0.059, 0.057) | −0.4020 | −0.4019 | 0.9327 | 0.9331 |
| (0.005, −0.012, 0.239) | −0.4012 | −0.4013 | 0.9316 | 0.9316 |
| (−0.026, −0.009, 0.278) | −0.4016 | −0.4016 | 0.9333 | 0.9333 |
| (−0.016, 0.032, 0.179) | −0.4016 | −0.4016 | 0.9290 | 0.9291 |
| (−0.068, 0.059, 0.307) | −0.4021 | −0.4021 | 0.9395 | 0.9396 |
| (0.005, −0.012, 0.489) | −0.4016 | −0.4016 | 0.9381 | 0.9381 |
| (−0.026, −0.009, −0.472) | −0.4016 | −0.4016 | 0.9385 | 0.9384 |
| (−0.016, 0.032, 0.429) | −0.4016 | −0.4016 | 0.9379 | 0.9379 |
| (−0.068, 0.059, −0.443) | −0.4009 | −0.4009 | 0.9451 | 0.9452 |
| (0.005, 0.155, −0.011) | −0.4009 | −0.4009 | 0.9357 | 0.9357 |
| (−0.026, 0.158, 0.028) | −0.4012 | −0.4012 | 0.9378 | 0.9380 |
| (−0.016, 0.199, −0.071) | −0.4002 | −0.4002 | 0.9444 | 0.9443 |
| (−0.068, 0.226, 0.057) | −0.4014 | −0.4014 | 0.9520 | 0.9519 |
| (0.005, 0.155, 0.239) | −0.4015 | −0.4015 | 0.9374 | 0.9375 |
| (−0.026, 0.158, 0.278) | −0.4012 | −0.4013 | 0.9413 | 0.9414 |
| (−0.016, 0.199, 0.179) | −0.4013 | −0.4013 | 0.9424 | 0.9424 |
| (−0.068, 0.226, 0.307) | −0.4000 | −0.4001 | 0.9551 | 0.9551 |
| (0.005, 0.155, −0.261) | −0.3995 | −0.3995 | 0.9437 | 0.9437 |
| (−0.026, 0.158, −0.222) | −0.3993 | −0.3994 | 0.9453 | 0.9453 |
| (−0.016, 0.199, −0.321) | −0.3984 | −0.3985 | 0.9515 | 0.9515 |
| (−0.068, 0.226, −0.193) | −0.3992 | −0.3992 | 0.9575 | 0.9573 |
| (0.005, 0.322, 0.489) | −0.3968 | −0.3968 | 0.9607 | 0.9608 |
| (−0.026, 0.325, −0.472) | −0.3962 | −0.3963 | 0.9639 | 0.9638 |
| (−0.016, 0.365, 0.429) | −0.3964 | −0.3964 | 0.9644 | 0.9644 |
| (−0.068, 0.392, −0.443) | −0.3959 | −0.3959 | 0.9697 | 0.9695 |
| (0.005, 0.322, −0.261) | −0.3974 | −0.3975 | 0.9611 | 0.9611 |
| (−0.026, 0.325, −0.222) | −0.3979 | −0.3980 | 0.9626 | 0.9625 |
| (−0.016, 0.365, −0.321) | −0.3965 | −0.3965 | 0.9657 | 0.9656 |
| (−0.068, 0.392, −0.193) | −0.3990 | −0.3991 | 0.9673 | 0.9671 |
| (0.005, 0.488, 0.239) | −0.3979 | −0.3978 | 0.9664 | 0.9664 |
| (−0.026, 0.491, 0.278) | −0.3970 | −0.3970 | 0.9677 | 0.9676 |
| (−0.016, −0.468, 0.179) | −0.3984 | −0.3984 | 0.9663 | 0.9662 |
| (−0.068, −0.441, 0.307) | −0.3969 | −0.3969 | 0.9671 | 0.9671 |
| (0.005, 0.488, 0.489) | −0.3950 | −0.3950 | 0.9687 | 0.9687 |
| (−0.026, 0.491, −0.472) | −0.3952 | −0.3952 | 0.9688 | 0.9688 |
| (−0.016, −0.468, 0.429) | −0.3952 | −0.3952 | 0.9684 | 0.9684 |
| (−0.068, −0.441, −0.443) | −0.3969 | −0.3969 | 0.9656 | 0.9658 |

Over all the bands, weighted by how near each level is to its edge, the root mean square miss is 0.2 meV. The series doesn't overshoot the calculated edges.

### Valleys and band edges

A valley is a minimum of a band's distance from the gap. Minima with a barrier of under 15 meV between them count as one valley, which is placed at a point of symmetry if it holds one, and its depth is that of its lowest point. These lie within 0.3 eV of their edge. Copies are those that symmetry makes, less any that are joined in that way, and more copies or bands hold more carriers at the same energy. Each band here holds one electron to a cell, since the two spins are counted apart.

| Carriers | k | Depth (eV) | Copies | Bands |
| --- | --- | --- | --- | --- |
| holes | (0, 0.5, 0.5) | 0.000 | 1 | 1 |
| electrons | (0, 0, 0) | 0.000 | 1 | 1 |
| electrons | (0, 0, 0) | 0.071 | 1 | 1 |
| electrons | (0, 0, 0) | 0.121 | 1 | 1 |
| electrons | (0, 0, 0) | 0.270 | 1 | 1 |

The highest valence band is 0.02 eV wide among the calculated points, and the lowest conduction band 0.07 eV.

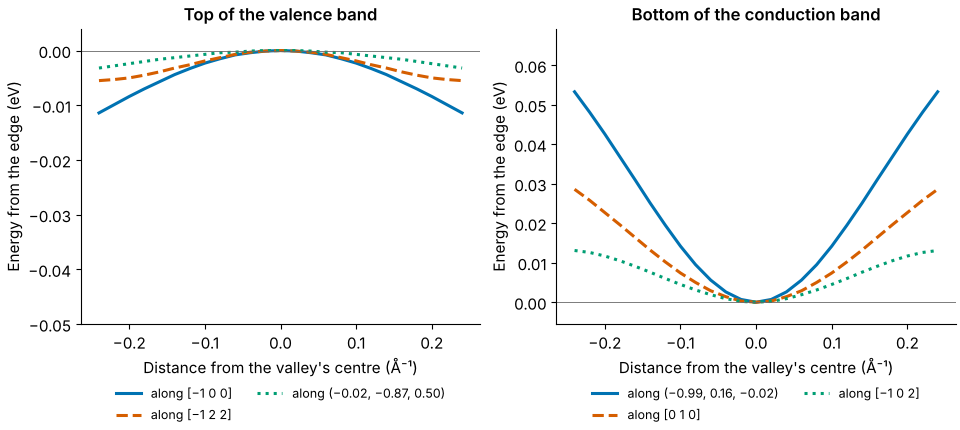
The interpolated bands of Hg2Ge3Ru3Pb4F44 (S150) near each edge, in r²SCAN+U, along the three principal axes of that side's conductivity. Thick lines are the band at the edge, and thin ones any of the next three that come into view. The two panels have their own scales.

The band at the holes' edge, in eV from that edge, through k = (0, 0.5, 0.5):

| Distance (Å⁻¹) | Along [−1 0 0] | Along [−1 2 2] | Along (−0.02, −0.87, 0.50) |
| --- | --- | --- | --- |
| −0.24 | −0.0114 | −0.0055 | −0.0032 |
| −0.22 | −0.0099 | −0.0053 | −0.0028 |
| −0.20 | −0.0084 | −0.0050 | −0.0024 |
| −0.18 | −0.0070 | −0.0045 | −0.0020 |
| −0.16 | −0.0057 | −0.0039 | −0.0016 |
| −0.14 | −0.0044 | −0.0032 | −0.0013 |
| −0.12 | −0.0033 | −0.0026 | −0.0010 |
| −0.10 | −0.0023 | −0.0019 | −0.0007 |
| −0.08 | −0.0015 | −0.0013 | −0.0004 |
| −0.06 | −0.0008 | −0.0007 | −0.0003 |
| −0.04 | −0.0004 | −0.0003 | −0.0001 |
| −0.02 | −0.0001 | −0.0001 | 0.0000 |
| 0.00 | 0.0000 | 0.0000 | 0.0000 |
| 0.02 | −0.0001 | −0.0001 | 0.0000 |
| 0.04 | −0.0004 | −0.0003 | −0.0001 |
| 0.06 | −0.0008 | −0.0007 | −0.0003 |
| 0.08 | −0.0015 | −0.0013 | −0.0004 |
| 0.10 | −0.0023 | −0.0019 | −0.0007 |
| 0.12 | −0.0033 | −0.0026 | −0.0010 |
| 0.14 | −0.0044 | −0.0032 | −0.0013 |
| 0.16 | −0.0057 | −0.0039 | −0.0016 |
| 0.18 | −0.0070 | −0.0045 | −0.0020 |
| 0.20 | −0.0084 | −0.0050 | −0.0024 |
| 0.22 | −0.0099 | −0.0053 | −0.0028 |
| 0.24 | −0.0114 | −0.0055 | −0.0032 |

Its rise is its mean move away from the gap at ±0.04 Å⁻¹, and a parabola has m/mₑ = 3.81 eV Å² × k² over that rise. These masses are the fitted series' at this one point, and the next section's average over all the warm carriers.

| Along | Rise (meV) | Mass (mₑ) |
| --- | --- | --- |
| [−1 0 0] | 0.40 | 15 |
| [−1 2 2] | 0.30 | 20 |
| (−0.02, −0.87, 0.50) | 0.10 | flat |

The band at the electrons' edge, in eV from that edge, through k = (0, 0, 0):

| Distance (Å⁻¹) | Along (−0.99, 0.16, −0.02) | Along [0 1 0] | Along [−1 0 2] |
| --- | --- | --- | --- |
| −0.24 | 0.0533 | 0.0286 | 0.0131 |
| −0.22 | 0.0481 | 0.0258 | 0.0126 |
| −0.20 | 0.0426 | 0.0227 | 0.0117 |
| −0.18 | 0.0368 | 0.0196 | 0.0105 |
| −0.16 | 0.0310 | 0.0164 | 0.0091 |
| −0.14 | 0.0251 | 0.0132 | 0.0076 |
| −0.12 | 0.0195 | 0.0102 | 0.0060 |
| −0.10 | 0.0142 | 0.0074 | 0.0045 |
| −0.08 | 0.0095 | 0.0050 | 0.0031 |
| −0.06 | 0.0056 | 0.0029 | 0.0019 |
| −0.04 | 0.0026 | 0.0014 | 0.0009 |
| −0.02 | 0.0007 | 0.0003 | 0.0002 |
| 0.00 | 0.0000 | 0.0000 | 0.0000 |
| 0.02 | 0.0007 | 0.0003 | 0.0002 |
| 0.04 | 0.0026 | 0.0014 | 0.0009 |
| 0.06 | 0.0056 | 0.0029 | 0.0019 |
| 0.08 | 0.0095 | 0.0050 | 0.0031 |
| 0.10 | 0.0142 | 0.0074 | 0.0045 |
| 0.12 | 0.0195 | 0.0102 | 0.0060 |
| 0.14 | 0.0251 | 0.0132 | 0.0076 |
| 0.16 | 0.0310 | 0.0164 | 0.0091 |
| 0.18 | 0.0368 | 0.0196 | 0.0105 |
| 0.20 | 0.0426 | 0.0227 | 0.0117 |
| 0.22 | 0.0481 | 0.0258 | 0.0126 |
| 0.24 | 0.0533 | 0.0286 | 0.0131 |

Its rises and masses are found in the same way.

| Along | Rise (meV) | Mass (mₑ) |
| --- | --- | --- |
| (−0.99, 0.16, −0.02) | 2.60 | 2.3 |
| [0 1 0] | 1.40 | 4.4 |
| [−1 0 2] | 0.90 | 6.8 |

### Effective masses

The mass that counts for conduction averages over every valley and band that the carriers occupy. With one time τ between collisions, σ = ne²τ/m, so the calculated σ/τ and n give the tensor 1/m without any knowledge of τ.

For holes at 300 K, BoltzTraP2 returned these densities and conductivities, with σ/τ in 10¹⁶ S/(m s):

| Fermi level into the band (eV) | Holes per cm³ | xx | xy | xz | yy | yz | zz |
| --- | --- | --- | --- | --- | --- | --- | --- |
| −0.290 | 1.13×10¹⁶ | 0.0003 | 0.0000 | 0.0000 | 0.0000 | 0.0000 | 0.0000 |
| −0.270 | 2.46×10¹⁶ | 0.0006 | 0.0000 | 0.0000 | 0.0000 | 0.0000 | 0.0001 |
| −0.250 | 5.32×10¹⁶ | 0.0013 | 0.0000 | 0.0000 | 0.0001 | 0.0001 | 0.0002 |
| −0.230 | 1.15×10¹⁷ | 0.0028 | −0.0001 | 0.0000 | 0.0002 | 0.0001 | 0.0003 |
| −0.210 | 2.50×10¹⁷ | 0.0060 | −0.0002 | −0.0001 | 0.0004 | 0.0003 | 0.0007 |
| −0.190 | 5.42×10¹⁷ | 0.0130 | −0.0004 | −0.0001 | 0.0009 | 0.0006 | 0.0016 |
| −0.170 | 1.17×10¹⁸ | 0.0282 | −0.0008 | −0.0003 | 0.0021 | 0.0013 | 0.0035 |
| −0.150 | 2.54×10¹⁸ | 0.0610 | −0.0018 | −0.0006 | 0.0044 | 0.0028 | 0.0076 |
| −0.130 | 5.50×10¹⁸ | 0.1315 | −0.0038 | −0.0012 | 0.0096 | 0.0060 | 0.0163 |
| −0.110 | 1.19×10¹⁹ | 0.2823 | −0.0081 | −0.0026 | 0.0206 | 0.0128 | 0.0350 |
| −0.090 | 2.54×10¹⁹ | 0.5989 | −0.0171 | −0.0055 | 0.0435 | 0.0272 | 0.0741 |
| −0.070 | 5.38×10¹⁹ | 1.2405 | −0.0353 | −0.0113 | 0.0896 | 0.0561 | 0.1528 |

Between those rows, the 1.0×10¹⁷ holes per cm³ of a net doping of 10¹⁷ have this σ/τ, in the same unit:

```
    0.002402    -0.000069    -0.000022
   -0.000069     0.000175     0.000109
   -0.000022     0.000109     0.000298
```

Dividing by ne²/mₑ = 0.2818, also in that unit, gives 1/m in 1/mₑ:

```
    0.00852    -0.00024    -0.00008
   -0.00024     0.00062     0.00039
   -0.00008     0.00039     0.00106
```

Its principal masses are over 30 along [1 0 0], over 30 along [−1 2 2] and over 30 along (0.02, 0.87, −0.50). The conductivity mass of grains side by side is their harmonic mean, 294 mₑ, which says only that the band is flat and its carriers are localised. The Fermi level lies 0.234 eV from the edge, inside the gap, where one parabolic band of free electrons would hold 2.98×10¹⁵ per cm³. The density-of-states mass is therefore (1.00×10¹⁷/2.98×10¹⁵)^(2/3) = 10.4 mₑ.

With four different tenths of the k-points left out of the fit, though never the two at the edges, the conductivity mass is 294.0, 294.1, 294.9 and 294.8. Its largest change, 0.95 mₑ, is taken as the error from the sampling.

For electrons at 300 K, BoltzTraP2 returned these densities and conductivities, with σ/τ in 10¹⁶ S/(m s):

| Fermi level into the band (eV) | Electrons per cm³ | xx | xy | xz | yy | yz | zz |
| --- | --- | --- | --- | --- | --- | --- | --- |
| −0.260 | 1.10×10¹⁶ | 0.0034 | −0.0004 | 0.0000 | 0.0010 | −0.0001 | 0.0002 |
| −0.240 | 2.39×10¹⁶ | 0.0074 | −0.0009 | 0.0001 | 0.0022 | −0.0001 | 0.0005 |
| −0.220 | 5.19×10¹⁶ | 0.0159 | −0.0019 | 0.0002 | 0.0048 | −0.0003 | 0.0011 |
| −0.200 | 1.13×10¹⁷ | 0.0346 | −0.0040 | 0.0005 | 0.0104 | −0.0006 | 0.0024 |
| −0.180 | 2.44×10¹⁷ | 0.0749 | −0.0088 | 0.0010 | 0.0226 | −0.0013 | 0.0051 |
| −0.160 | 5.28×10¹⁷ | 0.1623 | −0.0190 | 0.0022 | 0.0489 | −0.0027 | 0.0110 |
| −0.140 | 1.14×10¹⁸ | 0.3514 | −0.0410 | 0.0047 | 0.1059 | −0.0059 | 0.0239 |
| −0.120 | 2.48×10¹⁸ | 0.7596 | −0.0886 | 0.0102 | 0.2286 | −0.0128 | 0.0516 |
| −0.100 | 5.35×10¹⁸ | 1.6365 | −0.1905 | 0.0219 | 0.4916 | −0.0274 | 0.1108 |
| −0.080 | 1.15×10¹⁹ | 3.5008 | −0.4057 | 0.0464 | 1.0476 | −0.0581 | 0.2358 |
| −0.060 | 2.46×10¹⁹ | 7.3795 | −0.8469 | 0.0961 | 2.1906 | −0.1205 | 0.4918 |
| −0.040 | 5.15×10¹⁹ | 15.1025 | −1.6970 | 0.1899 | 4.4094 | −0.2389 | 0.9858 |

Between those rows, the 1.0×10¹⁷ electrons per cm³ of a net doping of 10¹⁷ have this σ/τ, in the same unit:

```
    0.030730    -0.003593     0.000414
   -0.003593     0.009262    -0.000518
    0.000414    -0.000518     0.002091
```

Dividing by ne²/mₑ = 0.2818, also in that unit, gives 1/m in 1/mₑ:

```
    0.10905    -0.01275     0.00147
   -0.01275     0.03287    -0.00184
    0.00147    -0.00184     0.00742
```

Its principal masses are 9.0 along (0.99, −0.16, 0.02), over 30 along [0 1 0] and over 30 along [−1 0 2]. The conductivity mass of grains side by side is their harmonic mean, 20.1 mₑ. The Fermi level lies 0.203 eV from the edge, inside the gap, where one parabolic band of free electrons would hold 9.77×10¹⁵ per cm³. The density-of-states mass is therefore (1.00×10¹⁷/9.77×10¹⁵)^(2/3) = 4.71 mₑ.

With four different tenths of the k-points left out of the fit, though never the two at the edges, the conductivity mass is 20.09, 20.08, 20.08 and 20.13. Its largest change, 0.041 mₑ, is taken as the error from the sampling. BoltzTraP2's four fits and sums, for both carriers, took 11 s on 4 CPUs (Intel Xeon).

Hotter carriers reach further from the edge, where a band is no longer a parabola and other valleys begin:

| Carriers | T (K) | Lightest | Middle | Heaviest | Conductivity mass | Density-of-states mass |
| --- | --- | --- | --- | --- | --- | --- |
| holes | 300 | over 30 | over 30 | over 30 | over 30 | 10.4 |
| holes | 600 | over 30 | over 30 | over 30 | over 30 | 5.98 |
| holes | 900 | over 30 | over 30 | over 30 | over 30 | 4.18 |
| electrons | 300 | 9.00 | over 30 | over 30 | 20.1 | 4.71 |
| electrons | 600 | 10.5 | over 30 | over 30 | 24.8 | 4.24 |
| electrons | 900 | 10.4 | over 30 | over 30 | 25.1 | 3.83 |

### The undoped crystal

A band holds carriers as N = 2(m kT/2πħ²)^(3/2) levels at its edge would, with m the density-of-states mass above. Heat then excites nᵢ = √(N_c N_v) exp(−E_g/2kT) of each kind. The gap is 1.320 eV, as these bands have it, and is kept at its value for atoms at rest.

| T (K) | N_c (per cm³) | N_v (per cm³) | E_g/2kT | nᵢ (per cm³) | Fermi level above the valence top (eV) |
| --- | --- | --- | --- | --- | --- |
| 300 | 2.57×10²⁰ | 8.43×10²⁰ | 25.53 | 3.81×10⁹ | 0.675 |
| 600 | 6.19×10²⁰ | 1.04×10²¹ | 12.76 | 2.29×10¹⁵ | 0.673 |
| 900 | 9.77×10²⁰ | 1.11×10²¹ | 8.51 | 2.10×10¹⁷ | 0.665 |

### Limits

A mass's error bar is its largest change when a tenth of the k-points is left out of the fit. That covers the sampling alone, and not the functional or the model. Spin–orbit coupling is left out of S150, though heavy elements make up much of a band edge in the run that relaxed the cell, so that side's mass is uncertain. Any open shell's filling is the one in which the run settled, and wasn't compared with others. No Boltzmann mobility is given. Moments that heat has disordered would scatter the carriers and change their bands, which this calculation leaves out. Whether the crystal can be doped is a question for its defects.

## Thermoelectric transport in Hg2Ge3Ru3Pb4F44 (S150)

The bands are VASP's, in r²SCAN, with a Hubbard U where the polymorph has one.

The values are those of state S150, which stands for the polymorph. The bands, and any rates of scattering, are those of the calculation of the carriers.

### From the bands alone

The Seebeck coefficient S is the mean entropy that a carrier takes with it, over its charge. It depends on how the time between collisions changes with energy, and not on its size, so with few carriers, all of one kind, the bands nearly settle it. Rigid bands are filled to each doping. Two simple models show how much it hangs on the scattering: one time for all carriers, and a rate in proportion to the density of states, as sound waves give. σ/τ is the conductivity for each second of that one time. A mean S is tr(σS)/tr σ, in which each direction counts by its conductivity, so off-diagonal terms can put it outside the three entries shown. The second model's rate can turn the sign of S, which is that model's doing and no prediction. Where heat excites about as many carriers as the doping gives, electrons and holes cancel in S, which then hangs on the gap and on the ratio of their times.

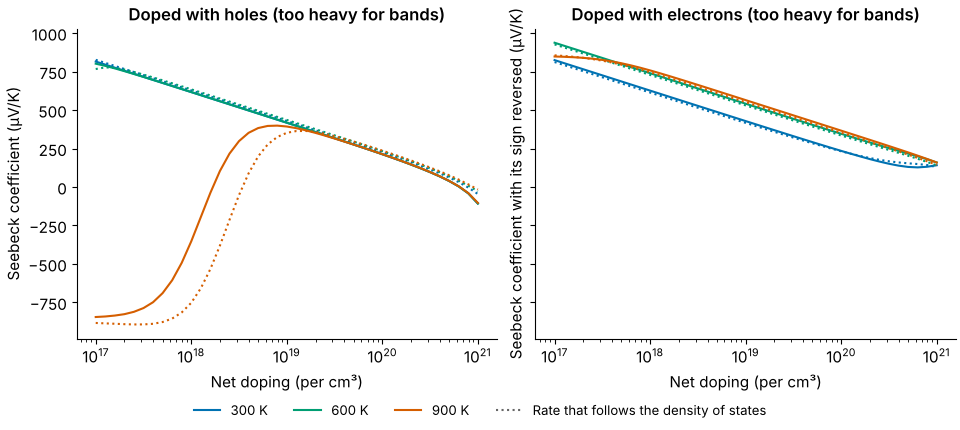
The Seebeck coefficient of Hg2Ge3Ru3Pb4F44 (S150) from its bands alone, for grains side by side. Solid lines give every carrier the same time between collisions, and dotted ones a rate of scattering in proportion to the density of states. Where the carriers are too heavy for bands, the values are only formal.

With holes, which are too heavy for band transport, so that these are formal values, BoltzTraP2's sums give the following, with S in μV/K:

| T (K) | Net doping per cm³ | Fermi level into the band (eV) | S xx | S yy | S zz | Mean S | Mean S in the second model | σ/τ (S/(m s)) |
| --- | --- | --- | --- | --- | --- | --- | --- | --- |
| 300 | 10¹⁷ | −0.234 | +817 | +806 | +808 | +815 | +826 | 9.59×10¹² |
| 300 | 3×10¹⁷ | −0.205 | +722 | +712 | +713 | +720 | +732 | 2.88×10¹³ |
| 300 | 10¹⁸ | −0.174 | +618 | +608 | +610 | +617 | +628 | 9.58×10¹³ |
| 300 | 3×10¹⁸ | −0.146 | +523 | +513 | +515 | +522 | +533 | 2.87×10¹⁴ |
| 300 | 10¹⁹ | −0.114 | +419 | +409 | +411 | +418 | +429 | 9.51×10¹⁴ |
| 300 | 3×10¹⁹ | −0.086 | +323 | +313 | +315 | +322 | +333 | 2.81×10¹⁵ |
| 300 | 10²⁰ | −0.053 | +214 | +204 | +206 | +213 | +226 | 8.83×10¹⁵ |
| 300 | 3×10²⁰ | −0.020 | +104 | +94 | +96 | +103 | +120 | 2.21×10¹⁶ |
| 300 | 10²¹ | +0.044 | −107 | −115 | −113 | −108 | −45 | 2.12×10¹⁶ |
| 600 | 10¹⁷ | −0.478 | +804 | +747 | +801 | +801 | +767 | 4.86×10¹² |
| 600 | 3×10¹⁷ | −0.421 | +720 | +711 | +717 | +720 | +734 | 1.45×10¹³ |
| 600 | 10¹⁸ | −0.359 | +618 | +613 | +614 | +617 | +635 | 4.82×10¹³ |
| 600 | 3×10¹⁸ | −0.302 | +523 | +518 | +519 | +522 | +540 | 1.44×10¹⁴ |
| 600 | 10¹⁹ | −0.240 | +419 | +414 | +415 | +418 | +436 | 4.79×10¹⁴ |
| 600 | 3×10¹⁹ | −0.182 | +323 | +318 | +319 | +322 | +340 | 1.41×10¹⁵ |
| 600 | 10²⁰ | −0.117 | +214 | +209 | +210 | +213 | +233 | 4.45×10¹⁵ |
| 600 | 3×10²⁰ | −0.050 | +103 | +99 | +100 | +103 | +127 | 1.11×10¹⁶ |
| 600 | 10²¹ | +0.076 | −107 | −111 | −110 | −107 | −28 | 1.08×10¹⁶ |
| 900 | 10¹⁷ | −0.647 | −844 | −874 | −726 | −845 | −883 | 1.95×10¹⁴ |
| 900 | 3×10¹⁷ | −0.614 | −788 | −874 | −583 | −793 | −893 | 1.35×10¹⁴ |
| 900 | 10¹⁸ | −0.541 | −337 | −711 | +1 | −353 | −752 | 8.11×10¹³ |
| 900 | 3×10¹⁸ | −0.458 | +289 | −85 | +387 | +283 | −88 | 1.13×10¹⁴ |
| 900 | 10¹⁹ | −0.365 | +394 | +332 | +401 | +393 | +352 | 3.25×10¹⁴ |
| 900 | 3×10¹⁹ | −0.278 | +320 | +310 | +318 | +319 | +334 | 9.45×10¹⁴ |
| 900 | 10²⁰ | −0.181 | +214 | +211 | +211 | +213 | +236 | 2.97×10¹⁵ |
| 900 | 3×10²⁰ | −0.081 | +103 | +102 | +101 | +103 | +132 | 7.41×10¹⁵ |
| 900 | 10²¹ | +0.108 | −103 | −89 | −107 | −103 | −16 | 7.26×10¹⁵ |

With four different tenths of the k-points left out of the fit, the mean S at 300 K and 10¹⁹ holes per cm³ is +417.6, +417.6, +417.5 and +417.5.

With electrons, which are too heavy for band transport, so that these are formal values, BoltzTraP2's sums give the following, with S in μV/K:

| T (K) | Net doping per cm³ | Fermi level into the band (eV) | S xx | S yy | S zz | Mean S | Mean S in the second model | σ/τ (S/(m s)) |
| --- | --- | --- | --- | --- | --- | --- | --- | --- |
| 300 | 10¹⁷ | −0.203 | −837 | −801 | −812 | −825 | −812 | 1.40×10¹⁴ |
| 300 | 3×10¹⁷ | −0.175 | −742 | −706 | −717 | −730 | −717 | 4.21×10¹⁴ |
| 300 | 10¹⁸ | −0.143 | −639 | −603 | −614 | −626 | −614 | 1.40×10¹⁵ |
| 300 | 3×10¹⁸ | −0.115 | −544 | −508 | −519 | −532 | −519 | 4.20×10¹⁵ |
| 300 | 10¹⁹ | −0.084 | −441 | −405 | −417 | −428 | −417 | 1.39×10¹⁶ |
| 300 | 3×10¹⁹ | −0.055 | −347 | −311 | −325 | −335 | −325 | 4.07×10¹⁶ |
| 300 | 10²⁰ | −0.021 | −247 | −210 | −231 | −235 | −232 | 1.26×10¹⁷ |
| 300 | 3×10²⁰ | +0.014 | −165 | −130 | −168 | −154 | −169 | 3.12×10¹⁷ |
| 300 | 10²¹ | +0.075 | −147 | −120 | −119 | −141 | −130 | 8.08×10¹⁷ |
| 600 | 10¹⁷ | −0.451 | −947 | −906 | −915 | −937 | −927 | 1.14×10¹⁴ |
| 600 | 3×10¹⁷ | −0.395 | −852 | −812 | −821 | −843 | −832 | 3.42×10¹⁴ |
| 600 | 10¹⁸ | −0.332 | −749 | −709 | −717 | −739 | −728 | 1.14×10¹⁵ |
| 600 | 3×10¹⁸ | −0.275 | −654 | −614 | −623 | −645 | −634 | 3.41×10¹⁵ |
| 600 | 10¹⁹ | −0.213 | −550 | −511 | −519 | −541 | −530 | 1.14×10¹⁶ |
| 600 | 3×10¹⁹ | −0.155 | −456 | −417 | −425 | −447 | −436 | 3.40×10¹⁶ |
| 600 | 10²⁰ | −0.091 | −354 | −316 | −323 | −346 | −335 | 1.12×10¹⁷ |
| 600 | 3×10²⁰ | −0.027 | −264 | −228 | −232 | −257 | −245 | 3.32×10¹⁷ |
| 600 | 10²¹ | +0.066 | −164 | −139 | −126 | −159 | −140 | 1.19×10¹⁸ |
| 900 | 10¹⁷ | −0.637 | −849 | −852 | −785 | −848 | −856 | 3.04×10¹⁴ |
| 900 | 3×10¹⁷ | −0.603 | −830 | −823 | −789 | −828 | −823 | 4.61×10¹⁴ |
| 900 | 10¹⁸ | −0.531 | −760 | −747 | −735 | −758 | −746 | 1.17×10¹⁵ |
| 900 | 3×10¹⁸ | −0.448 | −671 | −656 | −648 | −668 | −654 | 3.38×10¹⁵ |
| 900 | 10¹⁹ | −0.355 | −567 | −553 | −545 | −565 | −551 | 1.12×10¹⁶ |
| 900 | 3×10¹⁹ | −0.269 | −473 | −458 | −450 | −470 | −456 | 3.36×10¹⁶ |
| 900 | 10²⁰ | −0.173 | −369 | −355 | −346 | −366 | −352 | 1.12×10¹⁷ |
| 900 | 3×10²⁰ | −0.081 | −273 | −262 | −251 | −271 | −257 | 3.36×10¹⁷ |
| 900 | 10²¹ | +0.041 | −159 | −161 | −142 | −159 | −144 | 1.13×10¹⁸ |

With four different tenths of the k-points left out of the fit, the mean S at 300 K and 10¹⁹ electrons per cm³ is −428.4, −428.3, −428.3 and −428.6.

### Limits

The error bar on a Seebeck coefficient from the bands alone is its largest change when a tenth of the k-points is left out of the fit. That covers the sampling alone, and not the functional or the model. Spin–orbit coupling is left out of S150, though heavy elements make up much of a band edge in the run that relaxed the cell, so that side's mass is uncertain. U − J is 2.1 eV on Ru d, as fixed by matching HSE06's moment in this compound. The moments were started opposed, as in the lowest of the calculated orders that fit this cell, and the cell ended with 2.0 μB. That state is kept at every temperature. That parts the two spins' edges by 733 meV for holes and 71 meV for electrons. Once heat disorders the moments both spins would count alike, which can double a band's effective density of states and add up to (k/e) ln 2 to the size of its Seebeck coefficient. Any open shell's filling is the one in which the run settled, and wasn't compared with others. No power factor is given. Moments that heat has disordered would scatter the carriers and change their bands, which this calculation leaves out. The holes are so heavy that they may hop, and the Seebeck coefficient of a band then doesn't apply. The electrons are so heavy that they may hop, and the Seebeck coefficient of a band then doesn't apply. The bands are taken as rigid, and as they are at 0 K. Whether the crystal can be doped so far, or survives these temperatures, isn't decided here.
